# Simulated properties of HfMo3F22, polymorph F1

The nominal charges in HfMo3F22 are Hf +4, Mo +6 and F -1. A structure search gave the polymorphs and their orderings their names. “The learned potential” is the interatomic potential of that search. Our DFT code, like VASP, is a plane-wave DFT code. These logs supplement a report on the compound, whose other calculations supply the inputs that aren't derived here.

F1-1, one ordering of polymorph F1, as relaxed in r²SCAN+rVV10 with no U, in fractional coordinates:
P1; a 4.998, b 9.639, c 15.016, α 90.2, β 96.4, γ 99.0
Hf 0.285 0.041 0.075
Hf 0.710 0.964 0.926
Mo 0.447 0.706 0.407
Mo 0.814 0.572 0.136
Mo 0.084 0.840 0.677
Mo 0.909 0.165 0.323
Mo 0.545 0.300 0.592
Mo 0.180 0.433 0.864
F 0.141 0.675 0.114
F 0.982 0.507 0.239
F 0.533 0.558 0.345
F 0.774 0.810 0.387
F 0.125 0.600 0.429
F 0.366 0.855 0.470
F 0.648 0.638 0.033
F 0.489 0.472 0.158
F 0.761 0.734 0.696
F 0.585 0.062 0.346
F 0.408 0.944 0.654
F 0.232 0.272 0.305
F 0.825 0.314 0.384
F 0.258 0.781 0.781
F 0.921 0.908 0.574
F 0.996 0.020 0.258
F 0.082 0.085 0.943
F 0.540 0.052 0.828
F 0.808 0.802 0.877
F 0.455 0.953 0.172
F 0.187 0.203 0.124
F 0.378 0.881 0.984
F 0.618 0.124 0.016
F 0.914 0.920 0.057
F 0.013 0.498 0.761
F 0.867 0.406 0.571
F 0.378 0.362 0.488
F 0.854 0.330 0.886
F 0.507 0.533 0.842
F 0.712 0.237 0.695
F 0.627 0.151 0.530
F 0.252 0.283 0.801
F 0.998 0.986 0.741
F 0.736 0.224 0.219
F 0.280 0.769 0.304
F 0.614 0.644 0.512
F 0.888 0.424 0.072
F 0.742 0.722 0.199
F 0.346 0.367 0.967
F 0.218 0.196 0.613
F 0.458 0.447 0.654
F 0.108 0.582 0.928
F 0.167 0.691 0.616
F 0.071 0.098 0.426
Hf has 6 F at 1.88–2.19 Å; Mo has 6 F at 1.83–1.84 Å.
By those neighbours, the Hf polyhedra share edges with one another and form chains; no two Mo share an anion. All the bonds between cations and anions together form isolated groups and chains.

A calculation below may use another cell or other axes, or relax the structure again.

## Charges and bonding of HfMo3F22 in polymorph F1

Values are for ordering F1-1 (P1) alone. It stands for 100% of this polymorph's weight at 300 K, which includes any orderings that have no DFT of their own.

Bader's analysis divides space at the surfaces across which the electron density has no gradient, so that each nucleus has a basin. The basins were found in the density of all electrons, rebuilt from the projector-augmented waves, with the weights of Yu and Trinkle in critic2. The smooth valence density was then added up in them, since a grid can't resolve the cusps at the nuclei.

The cell has 52 atoms, and these vectors in Å, which fix the axes x, y and z and all fractional coordinates: a₁ = (4.9979, -0.0100, 0.0021); a₂ = (-1.4880, 9.5240, 0.0012); a₃ = (-1.6858, -0.3175, 14.9179). The density is that of r²SCAN+rVV10 in VASP at 600 eV, on a 4×2×1 mesh of k-points, and is tabulated on a grid of 72×144×216 points.

```
       N       E                     dE             d eps       ncg     rms          rms(c)
DAV:   1    -0.531571862619E+03   -0.53157E+03   -0.93420E+00  4112   0.182E+01    0.461E+01
DAV:   2    -0.531281535521E+03    0.29033E+00   -0.82481E-01  4848   0.716E+00    0.339E+01
DAV:   3    -0.531914903028E+03   -0.63337E+00   -0.16235E+00  4568   0.958E+00    0.831E+00
DAV:   4    -0.531230526656E+03    0.68438E+00   -0.86311E-01  4584   0.750E+00    0.313E+00
DAV:   5    -0.531248005550E+03   -0.17479E-01   -0.10679E-01  4608   0.137E+00    0.144E+00
DAV:   6    -0.531248109565E+03   -0.10402E-03   -0.28048E-03  4744   0.297E-01    0.126E+00
DAV:   7    -0.531247850799E+03    0.25877E-03   -0.41985E-04  4592   0.141E-01    0.638E-01
DAV:   8    -0.531247827249E+03    0.23551E-04   -0.20897E-04  4272   0.844E-02    0.258E-01
DAV:   9    -0.531247818303E+03    0.89458E-05   -0.88352E-06  2072   0.261E-02
   1 F= -.53124782E+03 E0= -.53124782E+03  d E =-.227336E-19
```

This is critic2's table, with the atoms in order of atomic number. Volumes are in bohr³, each of 0.14818 Å³. The last column has the valence electrons in each basin, and the columns cp, ncp and mult, which label the sites, aren't used. Nor are Pop and Lap, the sums of the whole density and its Laplacian, which the cusps spoil.

```
* Integrated atomic properties
# Integrable properties 1 to 4
# Id   cp   ncp   Name  Z   mult     Volume            Pop             Lap          electrons
  1    1    1      F    9   --   9.74115296E+01  9.52122273E+00  1.10373773E-01  7.54468195E+00
  2    2    2      F    9   --   9.63795480E+01  9.50632138E+00  1.20465695E-01  7.54078251E+00
  3    3    3      F    9   --   1.00114594E+02  9.46109692E+00  9.86559888E-02  7.53549632E+00
  4    4    4      F    9   --   9.71624696E+01  9.46529960E+00 -1.48622338E-01  7.54156464E+00
  5    5    5      F    9   --   1.00185603E+02  9.49465183E+00  2.80216083E-02  7.53032678E+00
  6    6    6      F    9   --   9.99535616E+01  9.49853302E+00 -1.95636098E+00  7.53675073E+00
  7    7    7      F    9   --   9.73647442E+01  9.58393437E+00 -1.25607791E-01  7.54622782E+00
  8    8    8      F    9   --   9.86241316E+01  9.65832217E+00 -1.67613880E-01  7.52557406E+00
  9    9    9      F    9   --   9.76318601E+01  9.50156266E+00  2.74255134E+00  7.52373440E+00
  10   10   10     F    9   --   9.45999561E+01  9.56056127E+00 -5.67496502E-02  7.53582199E+00
  11   11   11     F    9   --   9.46588886E+01  9.50783543E+00 -2.09860899E+00  7.53585642E+00
  12   12   12     F    9   --   9.75134860E+01  9.51772539E+00 -4.87498482E-02  7.52357481E+00
  13   13   13     F    9   --   9.95264535E+01  9.53250210E+00  7.04188341E-01  7.53250807E+00
  14   14   14     F    9   --   9.55458883E+01  9.47987430E+00 -1.18049567E+00  7.55664003E+00
  15   15   15     F    9   --   9.94252893E+01  9.51963053E+00  1.89581054E+00  7.52798976E+00
  16   16   16     F    9   --   9.88462377E+01  9.61082344E+00 -2.45333820E-01  7.54848683E+00
  17   17   17     F    9   --   9.21125026E+01  9.76946493E+00 -3.94848418E-01  7.73061340E+00
  18   18   18     F    9   --   1.05099838E+02  9.66510541E+00  5.42544029E-01  7.65713254E+00
  19   19   19     F    9   --   1.05959927E+02  9.62705394E+00  1.11190356E+00  7.65980316E+00
  20   20   20     F    9   --   1.04966342E+02  9.68208218E+00  7.45131909E-01  7.65713868E+00
  21   21   21     F    9   --   1.05920446E+02  9.60990106E+00 -1.10685566E-01  7.65980533E+00
  22   22   22     F    9   --   9.59244822E+01  9.71711367E+00  3.82820915E-01  7.72578764E+00
  23   23   23     F    9   --   9.59732358E+01  9.66397518E+00 -1.12202786E+00  7.72587834E+00
  24   24   24     F    9   --   9.20594683E+01  9.68795668E+00 -7.82799736E-01  7.73050876E+00
  25   25   25     F    9   --   9.64157492E+01  9.50499964E+00 -1.81806722E-01  7.54059821E+00
  26   26   26     F    9   --   1.00159341E+02  9.44411591E+00  1.04735302E+00  7.53024344E+00
  27   27   27     F    9   --   9.56621401E+01  9.52056639E+00 -4.46236300E-01  7.54525435E+00
  28   28   28     F    9   --   9.74486549E+01  9.45293385E+00  1.09227534E+00  7.54461438E+00
  29   29   29     F    9   --   9.86045636E+01  9.47708094E+00  1.19965091E-01  7.52561252E+00
  30   30   30     F    9   --   9.78901487E+01  9.58022149E+00 -4.44362789E-01  7.52688790E+00
  31   31   31     F    9   --   9.99306324E+01  9.49963574E+00 -5.41912744E-01  7.53667395E+00
  32   32   32     F    9   --   9.90113109E+01  9.60874304E+00  4.11119099E-01  7.53274569E+00
  33   33   33     F    9   --   9.89124833E+01  9.72525732E+00 -2.64731564E+00  7.54867808E+00
  34   34   34     F    9   --   9.54569007E+01  9.60320024E+00  5.51228390E-03  7.55692832E+00
  35   35   35     F    9   --   9.77224511E+01  9.52186316E+00 -1.39290111E-01  7.52690701E+00
  36   36   36     F    9   --   9.56954604E+01  9.49320032E+00 -1.44889453E-01  7.54526760E+00
  37   37   37     F    9   --   9.95653749E+01  9.55382176E+00  6.65121474E-02  7.53266645E+00
  38   38   38     F    9   --   9.90175007E+01  9.54976468E+00  1.14104367E-01  7.53258221E+00
  39   39   39     F    9   --   9.73988719E+01  9.74683768E+00 -4.70429787E-02  7.54628400E+00
  40   40   40     F    9   --   9.71593877E+01  9.50537005E+00  6.67591278E-01  7.54159033E+00
  41   41   41     F    9   --   1.00123911E+02  9.49431139E+00  5.28753293E-01  7.53569454E+00
  42   42   42     F    9   --   9.95559194E+01  9.49148572E+00 -1.14957873E-02  7.53257113E+00
  43   43   43     F    9   --   9.94232986E+01  9.55498483E+00 -2.75911194E-01  7.53236702E+00
  44   44   44     F    9   --   9.94346272E+01  9.73113800E+00 -2.08035753E-02  7.52799199E+00
  45   45   45     Mo   42  --   5.38131503E+01  3.76736368E+01 -2.93633278E-02  1.07833200E+01
  46   46   46     Mo   42  --   5.38223535E+01  3.71024456E+01  5.96692895E-02  1.07837193E+01
  47   47   47     Mo   42  --   5.38103536E+01  4.93705857E+01 -2.57901767E-01  1.07831243E+01
  48   48   48     Mo   42  --   5.38099019E+01  3.72040013E+01  5.37356085E-02  1.07831573E+01
  49   49   49     Mo   42  --   5.38136636E+01  4.18471782E+01 -3.93249751E-02  1.07833256E+01
  50   50   50     Mo   42  --   5.38260351E+01  3.73333137E+01  6.61645994E-02  1.07837626E+01
  51   51   51     Hf   72  --   7.00893899E+01  6.77791104E+01  2.92295176E-01  9.21234924E+00
  52   52   52     Hf   72  --   7.00943004E+01  7.64648921E+01  6.58643620E-01  9.21240438E+00
------------------------------------------------------------------------------------------------
  Sum                            4.79062836E+03  8.05677246E+02 -1.20463639E-11  4.16000007E+02
```

critic2 took 7.7 s, reading the grids included, with 16 threads (AMD EPYC).

The basins hold 416.000 of the cell's 416 valence electrons, and fill 709.90 of its 709.90 Å³. An atom's charge is the valence count that the calculation gives it, less the electrons N in its basin. Its radius is that of a sphere of the basin's volume.

| Site | Atoms | Fractional position | Valence | N | Charge (e) | Volume (Å³) | Radius (Å) |
| --- | --- | --- | --- | --- | --- | --- | --- |
| Hf1 | 1 | 0.285 0.041 0.075 | 12 | 9.212 | +2.788 | 10.39 | 1.35 |
| Hf2 | 1 | 0.710 0.964 0.926 | 12 | 9.212 | +2.788 | 10.39 | 1.35 |
| Mo1 | 1 | 0.447 0.706 0.407 | 14 | 10.783 | +3.217 | 7.97 | 1.24 |
| Mo2 | 1 | 0.814 0.572 0.136 | 14 | 10.784 | +3.216 | 7.98 | 1.24 |
| Mo3 | 1 | 0.084 0.840 0.677 | 14 | 10.783 | +3.217 | 7.97 | 1.24 |
| Mo4 | 1 | 0.909 0.165 0.323 | 14 | 10.783 | +3.217 | 7.97 | 1.24 |
| Mo5 | 1 | 0.545 0.300 0.593 | 14 | 10.783 | +3.217 | 7.97 | 1.24 |
| Mo6 | 1 | 0.180 0.433 0.864 | 14 | 10.784 | +3.216 | 7.98 | 1.24 |
| F1 | 1 | 0.141 0.675 0.114 | 7 | 7.545 | -0.545 | 14.43 | 1.51 |
| F2 | 1 | 0.982 0.507 0.239 | 7 | 7.541 | -0.541 | 14.28 | 1.51 |
| F3 | 1 | 0.533 0.558 0.345 | 7 | 7.535 | -0.535 | 14.84 | 1.52 |
| F4 | 1 | 0.774 0.810 0.387 | 7 | 7.542 | -0.542 | 14.40 | 1.51 |
| F5 | 1 | 0.125 0.600 0.429 | 7 | 7.530 | -0.530 | 14.85 | 1.52 |
| F6 | 1 | 0.366 0.855 0.470 | 7 | 7.537 | -0.537 | 14.81 | 1.52 |
| F7 | 1 | 0.648 0.638 0.033 | 7 | 7.546 | -0.546 | 14.43 | 1.51 |
| F8 | 1 | 0.489 0.472 0.158 | 7 | 7.526 | -0.526 | 14.61 | 1.52 |
| F9 | 1 | 0.761 0.734 0.696 | 7 | 7.524 | -0.524 | 14.47 | 1.51 |
| F10 | 1 | 0.585 0.062 0.346 | 7 | 7.536 | -0.536 | 14.02 | 1.50 |
| F11 | 1 | 0.408 0.944 0.654 | 7 | 7.536 | -0.536 | 14.03 | 1.50 |
| F12 | 1 | 0.232 0.272 0.305 | 7 | 7.524 | -0.524 | 14.45 | 1.51 |
| F13 | 1 | 0.825 0.314 0.384 | 7 | 7.532 | -0.532 | 14.75 | 1.52 |
| F14 | 1 | 0.258 0.781 0.781 | 7 | 7.557 | -0.557 | 14.16 | 1.50 |
| F15 | 1 | 0.921 0.908 0.574 | 7 | 7.528 | -0.528 | 14.73 | 1.52 |
| F16 | 1 | 0.996 0.020 0.258 | 7 | 7.548 | -0.548 | 14.65 | 1.52 |
| F17 | 1 | 0.082 0.085 0.943 | 7 | 7.731 | -0.731 | 13.65 | 1.48 |
| F18 | 1 | 0.540 0.052 0.828 | 7 | 7.657 | -0.657 | 15.57 | 1.55 |
| F19 | 1 | 0.808 0.802 0.877 | 7 | 7.660 | -0.660 | 15.70 | 1.55 |
| F20 | 1 | 0.455 0.953 0.172 | 7 | 7.657 | -0.657 | 15.55 | 1.55 |
| F21 | 1 | 0.187 0.203 0.124 | 7 | 7.660 | -0.660 | 15.70 | 1.55 |
| F22 | 1 | 0.378 0.881 0.984 | 7 | 7.726 | -0.726 | 14.21 | 1.50 |
| F23 | 1 | 0.618 0.124 0.016 | 7 | 7.726 | -0.726 | 14.22 | 1.50 |
| F24 | 1 | 0.914 0.920 0.057 | 7 | 7.731 | -0.731 | 13.64 | 1.48 |
| F25 | 1 | 0.013 0.498 0.761 | 7 | 7.541 | -0.541 | 14.29 | 1.51 |
| F26 | 1 | 0.867 0.406 0.571 | 7 | 7.530 | -0.530 | 14.84 | 1.52 |
| F27 | 1 | 0.378 0.362 0.488 | 7 | 7.545 | -0.545 | 14.18 | 1.50 |
| F28 | 1 | 0.854 0.330 0.886 | 7 | 7.545 | -0.545 | 14.44 | 1.51 |
| F29 | 1 | 0.507 0.533 0.842 | 7 | 7.526 | -0.526 | 14.61 | 1.52 |
| F30 | 1 | 0.712 0.237 0.695 | 7 | 7.527 | -0.527 | 14.51 | 1.51 |
| F31 | 1 | 0.627 0.151 0.530 | 7 | 7.537 | -0.537 | 14.81 | 1.52 |
| F32 | 1 | 0.252 0.283 0.801 | 7 | 7.533 | -0.533 | 14.67 | 1.52 |
| F33 | 1 | 0.998 0.986 0.741 | 7 | 7.549 | -0.549 | 14.66 | 1.52 |
| F34 | 1 | 0.736 0.224 0.219 | 7 | 7.557 | -0.557 | 14.15 | 1.50 |
| F35 | 1 | 0.280 0.769 0.304 | 7 | 7.527 | -0.527 | 14.48 | 1.51 |
| F36 | 1 | 0.614 0.644 0.512 | 7 | 7.545 | -0.545 | 14.18 | 1.50 |
| F37 | 1 | 0.888 0.424 0.072 | 7 | 7.533 | -0.533 | 14.75 | 1.52 |
| F38 | 1 | 0.742 0.722 0.199 | 7 | 7.533 | -0.533 | 14.67 | 1.52 |
| F39 | 1 | 0.346 0.367 0.967 | 7 | 7.546 | -0.546 | 14.43 | 1.51 |
| F40 | 1 | 0.218 0.196 0.613 | 7 | 7.542 | -0.542 | 14.40 | 1.51 |
| F41 | 1 | 0.458 0.447 0.654 | 7 | 7.536 | -0.536 | 14.84 | 1.52 |
| F42 | 1 | 0.108 0.582 0.928 | 7 | 7.533 | -0.533 | 14.75 | 1.52 |
| F43 | 1 | 0.167 0.691 0.616 | 7 | 7.532 | -0.532 | 14.73 | 1.52 |
| F44 | 1 | 0.071 0.098 0.426 | 7 | 7.528 | -0.528 | 14.73 | 1.52 |

For an error bar the charges were found again in r²SCAN with lighter settings: 500 eV, a 2×1×1 mesh, a grid of 60×120×180 points and no rVV10.

```
* Integrated atomic properties
# Integrable properties 1 to 4
# Id   cp   ncp   Name  Z   mult     Volume            Pop             Lap          electrons
  1    1    1      F    9   --   9.75585874E+01  9.42866757E+00 -4.91023541E-01  7.54375107E+00
  2    2    2      F    9   --   9.62824621E+01  1.00532832E+01  1.61366225E-01  7.53894186E+00
  3    3    3      F    9   --   1.00051901E+02  9.91672387E+00 -4.36722173E-03  7.53397469E+00
  4    4    4      F    9   --   9.73363213E+01  9.42312467E+00 -5.65347304E-01  7.54053439E+00
  5    5    5      F    9   --   1.00382554E+02  9.48620900E+00  2.91489103E-01  7.52940538E+00
  6    6    6      F    9   --   9.99384704E+01  9.42645169E+00  1.78424443E-01  7.53511934E+00
  7    7    7      F    9   --   9.73125326E+01  9.56529760E+00  1.62655703E-01  7.54459223E+00
  8    8    8      F    9   --   9.88010661E+01  9.37524220E+00  1.30197529E-02  7.52456565E+00
  9    9    9      F    9   --   9.76974352E+01  9.53224508E+00  1.62206424E+00  7.52237897E+00
  10   10   10     F    9   --   9.46511456E+01  9.53265146E+00 -2.76834660E-01  7.53452182E+00
  11   11   11     F    9   --   9.46645222E+01  9.42583623E+00 -1.78202274E+00  7.53452525E+00
  12   12   12     F    9   --   9.76083622E+01  9.63533969E+00  2.64774608E-01  7.52230532E+00
  13   13   13     F    9   --   9.94603060E+01  9.45677486E+00  2.00367650E-01  7.53075280E+00
  14   14   14     F    9   --   9.55269235E+01  9.41678106E+00 -1.09543801E+00  7.55515942E+00
  15   15   15     F    9   --   9.92296349E+01  9.47839136E+00 -2.41879597E-01  7.52604081E+00
  16   16   16     F    9   --   9.89973067E+01  9.41787869E+00  6.46578846E-01  7.54723085E+00
  17   17   17     F    9   --   9.19294322E+01  9.87319437E+00  2.44141665E-01  7.73062550E+00
  18   18   18     F    9   --   1.04892817E+02  9.64891784E+00 -3.26077130E-01  7.65576354E+00
  19   19   19     F    9   --   1.05843560E+02  9.59269828E+00  1.44393786E+00  7.65914534E+00
  20   20   20     F    9   --   1.04814614E+02  9.67308972E+00 -3.91278463E-01  7.65588779E+00
  21   21   21     F    9   --   1.05828289E+02  9.64456489E+00  2.55817983E-01  7.65909365E+00
  22   22   22     F    9   --   9.59019915E+01  9.76975864E+00 -2.05127768E-02  7.72639953E+00
  23   23   23     F    9   --   9.59180487E+01  1.00726264E+01 -9.64010676E-02  7.72653713E+00
  24   24   24     F    9   --   9.17591507E+01  9.67709253E+00  1.97808366E-01  7.72998176E+00
  25   25   25     F    9   --   9.63013278E+01  9.66243924E+00 -5.43783235E-01  7.53868586E+00
  26   26   26     F    9   --   1.00260414E+02  9.62118076E+00  8.59797629E-01  7.52908877E+00
  27   27   27     F    9   --   9.55240727E+01  9.48758831E+00 -8.95268766E-02  7.54329243E+00
  28   28   28     F    9   --   9.75528201E+01  9.40882601E+00 -2.38827045E-01  7.54356661E+00
  29   29   29     F    9   --   9.87876142E+01  9.41173235E+00 -1.36370239E-02  7.52460951E+00
  30   30   30     F    9   --   9.78356867E+01  9.44084327E+00  1.19044832E-02  7.52534291E+00
  31   31   31     F    9   --   9.98404651E+01  9.41720945E+00 -1.53182542E-01  7.53489898E+00
  32   32   32     F    9   --   9.89184500E+01  9.95812556E+00  7.02327996E-02  7.53104278E+00
  33   33   33     F    9   --   9.91490941E+01  9.45601380E+00 -2.49422621E-01  7.54757095E+00
  34   34   34     F    9   --   9.54097439E+01  9.57554090E+00 -8.87766668E-03  7.55528031E+00
  35   35   35     F    9   --   9.76745748E+01  9.55650004E+00  1.25469133E-01  7.52536222E+00
  36   36   36     F    9   --   9.55442634E+01  9.61393580E+00 -6.22765097E-02  7.54318074E+00
  37   37   37     F    9   --   9.94538188E+01  9.61839374E+00 -8.95381327E-02  7.53096290E+00
  38   38   38     F    9   --   9.89118081E+01  9.43784605E+00  2.30863390E-02  7.53085475E+00
  39   39   39     F    9   --   9.72894396E+01  9.77688217E+00  3.87087944E-01  7.54432404E+00
  40   40   40     F    9   --   9.73083916E+01  9.47925048E+00 -2.05347584E-01  7.54053102E+00
  41   41   41     F    9   --   9.99863416E+01  9.44034530E+00 -1.84470383E-01  7.53393231E+00
  42   42   42     F    9   --   9.94370760E+01  9.50010978E+00 -2.15781372E-01  7.53074732E+00
  43   43   43     F    9   --   9.94636329E+01  9.97105679E+00  3.08351152E-01  7.53087304E+00
  44   44   44     F    9   --   9.93043536E+01  9.40631532E+00 -9.47802728E-02  7.52627307E+00
  45   45   45     Mo   42  --   5.39242354E+01  3.72163927E+01  1.12428170E-01  1.07924486E+01
  46   46   46     Mo   42  --   5.39132880E+01  3.70164091E+01  1.06474712E-01  1.07925276E+01
  47   47   47     Mo   42  --   5.39242165E+01  4.30858233E+01  2.17756657E-01  1.07922112E+01
  48   48   48     Mo   42  --   5.39263081E+01  3.71668745E+01  2.96239336E-02  1.07922390E+01
  49   49   49     Mo   42  --   5.39161684E+01  3.72689856E+01 -1.39640296E-02  1.07923861E+01
  50   50   50     Mo   42  --   5.39097210E+01  3.72158004E+01  4.22827265E-02  1.07926270E+01
  51   51   51     Hf   72  --   7.03829911E+01  6.73156989E+01 -4.90717019E-01  9.21399776E+00
  52   52   52     Hf   72  --   7.03906082E+01  6.29480822E+01 -3.16272975E-02  9.21391652E+00
------------------------------------------------------------------------------------------------
  Sum                            4.79062836E+03  7.80997043E+02 -4.82995588E-13  4.16000008E+02
```

critic2 took 3.8 s, reading the grids included, with 16 threads (AMD EPYC).

Then they were found with those settings in the hybrid HSE06.

```
       N       E                     dE             d eps       ncg     rms          rms(c)
DAV:   1    -0.395633383664E+03   -0.39563E+03   -0.78560E+00  1336   0.130E+01    0.149E+02
DAV:   2    -0.395559853384E+03    0.73530E-01   -0.55583E-01  1296   0.473E+00    0.134E+02
DAV:   3    -0.395502500192E+03    0.57353E-01   -0.19747E-01  1408   0.175E+00    0.108E+02
DAV:   4    -0.395503415427E+03   -0.91523E-03   -0.44588E-02  1376   0.798E-01    0.855E+01
DAV:   5    -0.395498422852E+03    0.49926E-02   -0.10307E-02  1112   0.586E-01    0.662E+01
DAV:   6    -0.395497102952E+03    0.13199E-02   -0.46128E-03   720   0.355E-01    0.506E+01
DAV:   7    -0.395496954461E+03    0.14849E-03   -0.23288E-03   608   0.171E-01    0.385E+01
DAV:   8    -0.395496876871E+03    0.77590E-04   -0.65119E-04   512   0.117E-01    0.297E+01
DAV:   9    -0.395496858634E+03    0.18237E-04   -0.32834E-04   512   0.991E-02    0.226E+01
DAV:  10    -0.395496875598E+03   -0.16964E-04   -0.24003E-04   512   0.743E-02    0.178E+01
DAV:  11    -0.395496898268E+03   -0.22670E-04   -0.14106E-04   512   0.638E-02    0.136E+01
DAV:  12    -0.395496920204E+03   -0.21936E-04   -0.97038E-05   512   0.437E-02    0.109E+01
DAV:  13    -0.395496935342E+03   -0.15138E-04   -0.50763E-05   512   0.386E-02    0.835E+00
DAV:  14    -0.395496947864E+03   -0.12521E-04   -0.33863E-05   512   0.245E-02
   1 F= -.39549695E+03 E0= -.39549695E+03  d E =-.322957E-11
```

```
* Integrated atomic properties
# Integrable properties 1 to 4
# Id   cp   ncp   Name  Z   mult     Volume            Pop             Lap          electrons
  1    1    1      F    9   --   9.77106226E+01  9.44434488E+00 -4.21486698E-01  7.55940431E+00
  2    2    2      F    9   --   9.63832214E+01  1.00684724E+01  1.56613493E-01  7.55432427E+00
  3    3    3      F    9   --   1.00181477E+02  9.93219832E+00 -1.00043561E-02  7.54976374E+00
  4    4    4      F    9   --   9.74320084E+01  9.43857608E+00 -5.49153298E-01  7.55609222E+00
  5    5    5      F    9   --   1.00523831E+02  9.50188317E+00  2.94184049E-01  7.54522144E+00
  6    6    6      F    9   --   1.00066192E+02  9.44206800E+00  1.10655893E-01  7.55081878E+00
  7    7    7      F    9   --   9.74741648E+01  9.58109995E+00  1.49807213E-01  7.56043712E+00
  8    8    8      F    9   --   9.89267165E+01  9.39075614E+00  3.50871013E-02  7.54004406E+00
  9    9    9      F    9   --   9.78410932E+01  9.54788460E+00  1.63154218E+00  7.53802652E+00
  10   10   10     F    9   --   9.47516288E+01  9.54801187E+00 -2.74419861E-01  7.54990811E+00
  11   11   11     F    9   --   9.47678761E+01  9.44129326E+00 -1.77119640E+00  7.54993506E+00
  12   12   12     F    9   --   9.77481443E+01  9.65092113E+00  2.76978646E-01  7.53797283E+00
  13   13   13     F    9   --   9.95784504E+01  9.47224305E+00  1.77052734E-01  7.54623442E+00
  14   14   14     F    9   --   9.56997984E+01  9.43252316E+00 -1.06914479E+00  7.57086461E+00
  15   15   15     F    9   --   9.93765793E+01  9.49409112E+00 -2.24354914E-01  7.54171777E+00
  16   16   16     F    9   --   9.91894974E+01  9.43351857E+00  6.28309310E-01  7.56284036E+00
  17   17   17     F    9   --   9.19386019E+01  9.88011588E+00  2.57494746E-01  7.73719909E+00
  18   18   18     F    9   --   1.04960838E+02  9.66103585E+00 -3.11583118E-01  7.66743285E+00
  19   19   19     F    9   --   1.05910441E+02  9.60466164E+00  1.42888563E+00  7.67067586E+00
  20   20   20     F    9   --   1.04878318E+02  9.68517031E+00 -3.91776954E-01  7.66753700E+00
  21   21   21     F    9   --   1.05892360E+02  9.65647513E+00  2.31198650E-01  7.67058769E+00
  22   22   22     F    9   --   9.59376386E+01  9.77685648E+00 -7.02523965E-02  7.73310995E+00
  23   23   23     F    9   --   9.59543595E+01  1.00796346E+01 -6.50850661E-02  7.73328003E+00
  24   24   24     F    9   --   9.17729122E+01  9.68412668E+00  2.06332132E-01  7.73659595E+00
  25   25   25     F    9   --   9.63957951E+01  9.67772886E+00 -5.41487384E-01  7.55405685E+00
  26   26   26     F    9   --   1.00402526E+02  9.63683128E+00  8.70190388E-01  7.54489859E+00
  27   27   27     F    9   --   9.56172115E+01  9.50314867E+00 -9.57251853E-02  7.55893567E+00
  28   28   28     F    9   --   9.77122848E+01  9.42452904E+00 -2.52064438E-01  7.55927022E+00
  29   29   29     F    9   --   9.89121143E+01  9.42723929E+00  4.06831784E-03  7.54011499E+00
  30   30   30     F    9   --   9.79710251E+01  9.45667458E+00  2.57828510E-02  7.54127050E+00
  31   31   31     F    9   --   9.99590958E+01  9.43280472E+00 -1.69752756E-01  7.55055330E+00
  32   32   32     F    9   --   9.90619351E+01  9.97348736E+00  5.81923106E-02  7.54655067E+00
  33   33   33     F    9   --   9.93380566E+01  9.47165294E+00 -3.16208770E-01  7.56315496E+00
  34   34   34     F    9   --   9.55813538E+01  9.59120955E+00  7.90476907E-03  7.57100326E+00
  35   35   35     F    9   --   9.78096758E+01  9.57228587E+00  1.31577602E-01  7.54129735E+00
  36   36   36     F    9   --   9.56383163E+01  9.62947258E+00 -6.32973918E-02  7.55887528E+00
  37   37   37     F    9   --   9.96081516E+01  9.63403252E+00 -8.13450181E-02  7.54664859E+00
  38   38   38     F    9   --   9.90606341E+01  9.45340764E+00  5.89920147E-03  7.54636736E+00
  39   39   39     F    9   --   9.74497766E+01  9.79258608E+00  3.68189581E-01  7.56017657E+00
  40   40   40     F    9   --   9.74064407E+01  9.49470905E+00 -1.93446985E-01  7.55609498E+00
  41   41   41     F    9   --   1.00126611E+02  9.45606723E+00 -1.83443884E-01  7.54978221E+00
  42   42   42     F    9   --   9.95884810E+01  9.51575147E+00 -2.16970949E-01  7.54643845E+00
  43   43   43     F    9   --   9.95723946E+01  9.98633791E+00  3.33575816E-01  7.54629869E+00
  44   44   44     F    9   --   9.94445623E+01  9.42204081E+00 -9.70084452E-02  7.54196262E+00
  45   45   45     Mo   42  --   5.32172096E+01  3.71227217E+01  1.13527159E-01  1.06987297E+01
  46   46   46     Mo   42  --   5.32085833E+01  3.69225562E+01  9.30617471E-02  1.06989196E+01
  47   47   47     Mo   42  --   5.32176785E+01  4.29917075E+01  2.37799357E-01  1.06981613E+01
  48   48   48     Mo   42  --   5.32190067E+01  3.70729333E+01  3.82495466E-02  1.06981465E+01
  49   49   49     Mo   42  --   5.32102831E+01  3.71752672E+01 -2.01642863E-02  1.06987241E+01
  50   50   50     Mo   42  --   5.32046156E+01  3.71219545E+01  3.33519454E-02  1.06989298E+01
  51   51   51     Hf   72  --   6.98946772E+01  6.72789136E+01 -4.97231905E-01  9.17735437E+00
  52   52   52     Hf   72  --   6.99030912E+01  6.29112646E+01 -1.89071128E-02  9.17726783E+00
------------------------------------------------------------------------------------------------
  Sum                            4.79062836E+03  7.80997278E+02  2.50428844E-12  4.16000008E+02
```

The error bar is the root of the sum of the squares of the two changes in each element's mean. It covers the settings and the choice between these two functionals, and not the choice of how to divide space.

| Element | First run (e) | Lighter settings (e) | HSE06 (e) | ± |
| --- | --- | --- | --- | --- |
| Hf | +2.788 | +2.786 | +2.823 | 0.037 |
| Mo | +3.217 | +3.208 | +3.301 | 0.094 |
| F | -0.565 | -0.564 | -0.578 | 0.015 |

Hirshfeld's rule divides space otherwise. It shares the density at each point among the atoms in proportion to their free, neutral densities, and usually gives smaller charges. Here it was applied to the smooth valence density of the first run.

```
* Integrated atomic properties
# Integrable properties 1 to 4
# Id   cp   ncp   Name  Z   mult     Volume            Pop             Lap          electrons
  1    1    1      F    9   --   7.58843550E+01  9.14720210E+00 -1.57781486E+00  7.16931943E+00
  2    2    2      F    9   --   7.61232997E+01  9.13815289E+00 -1.54569301E+00  7.17127210E+00
  3    3    3      F    9   --   7.95015249E+01  9.09789446E+00 -1.49883739E+00  7.17094716E+00
  4    4    4      F    9   --   7.68363594E+01  9.09939317E+00 -1.53675624E+00  7.17434510E+00
  5    5    5      F    9   --   8.01462681E+01  9.13602380E+00 -1.49450810E+00  7.17034148E+00
  6    6    6      F    9   --   7.93606719E+01  9.13510026E+00 -1.50181810E+00  7.17196302E+00
  7    7    7      F    9   --   7.55607877E+01  9.20755542E+00 -1.58960189E+00  7.16850400E+00
  8    8    8      F    9   --   7.87080646E+01  9.29805145E+00 -1.51042193E+00  7.16390325E+00
  9    9    9      F    9   --   7.84924759E+01  9.14272277E+00 -1.49914931E+00  7.16348454E+00
  10   10   10     F    9   --   7.52200674E+01  9.19491274E+00 -1.54218098E+00  7.16880600E+00
  11   11   11     F    9   --   7.52713846E+01  9.14221792E+00 -1.54075304E+00  7.16887281E+00
  12   12   12     F    9   --   7.84240509E+01  9.15900644E+00 -1.49853804E+00  7.16344406E+00
  13   13   13     F    9   --   7.92029671E+01  9.16972640E+00 -1.50040450E+00  7.16834450E+00
  14   14   14     F    9   --   7.31562042E+01  9.09074424E+00 -1.65260658E+00  7.16619185E+00
  15   15   15     F    9   --   7.95063695E+01  9.15955486E+00 -1.49938908E+00  7.16650974E+00
  16   16   16     F    9   --   7.61385358E+01  9.22549616E+00 -1.61819523E+00  7.16179241E+00
  17   17   17     F    9   --   6.28354502E+01  9.21497160E+00 -2.27667615E+00  7.17136948E+00
  18   18   18     F    9   --   7.55621022E+01  9.23159641E+00 -1.67160426E+00  7.21733471E+00
  19   19   19     F    9   --   7.58413551E+01  9.19165291E+00 -1.67134390E+00  7.21811768E+00
  20   20   20     F    9   --   7.54773244E+01  9.24855899E+00 -1.67447895E+00  7.21733235E+00
  21   21   21     F    9   --   7.58380227E+01  9.17454445E+00 -1.67269461E+00  7.21816427E+00
  22   22   22     F    9   --   6.57248207E+01  9.16664907E+00 -2.24279507E+00  7.17048928E+00
  23   23   23     F    9   --   6.57471498E+01  9.11342575E+00 -2.24023523E+00  7.17049605E+00
  24   24   24     F    9   --   6.28126054E+01  9.13355755E+00 -2.27197695E+00  7.17135042E+00
  25   25   25     F    9   --   7.61727287E+01  9.13699403E+00 -1.54528490E+00  7.17125193E+00
  26   26   26     F    9   --   8.01267699E+01  9.08552353E+00 -1.49238004E+00  7.17029220E+00
  27   27   27     F    9   --   7.56377085E+01  9.15278660E+00 -1.54549308E+00  7.17616771E+00
  28   28   28     F    9   --   7.59154152E+01  9.07900118E+00 -1.57534045E+00  7.16934053E+00
  29   29   29     F    9   --   7.86994859E+01  9.11683352E+00 -1.50336301E+00  7.16396683E+00
  30   30   30     F    9   --   7.80616621E+01  9.21879406E+00 -1.51142471E+00  7.16407453E+00
  31   31   31     F    9   --   7.93521874E+01  9.13619974E+00 -1.50172067E+00  7.17188209E+00
  32   32   32     F    9   --   7.82378361E+01  9.24357173E+00 -1.51629693E+00  7.16618708E+00
  33   33   33     F    9   --   7.61805387E+01  9.33985419E+00 -1.62419217E+00  7.16190963E+00
  34   34   34     F    9   --   7.30782389E+01  9.21378569E+00 -1.65790270E+00  7.16619427E+00
  35   35   35     F    9   --   7.79563159E+01  9.16048179E+00 -1.50898854E+00  7.16413896E+00
  36   36   36     F    9   --   7.56593280E+01  9.12536179E+00 -1.54394466E+00  7.17612281E+00
  37   37   37     F    9   --   7.84909084E+01  9.18816250E+00 -1.51656446E+00  7.16562523E+00
  38   38   38     F    9   --   7.82457751E+01  9.18465573E+00 -1.51285940E+00  7.16608390E+00
  39   39   39     F    9   --   7.55850661E+01  9.37049317E+00 -1.59716148E+00  7.16859692E+00
  40   40   40     F    9   --   7.68306379E+01  9.13944070E+00 -1.53730266E+00  7.17434613E+00
  41   41   41     F    9   --   7.94873719E+01  9.13096417E+00 -1.50057913E+00  7.17100102E+00
  42   42   42     F    9   --   7.84823751E+01  9.12584269E+00 -1.51429143E+00  7.16554710E+00
  43   43   43     F    9   --   7.91388880E+01  9.19224891E+00 -1.50115594E+00  7.16824438E+00
  44   44   44     F    9   --   7.94973127E+01  9.37096932E+00 -1.50858272E+00  7.16641854E+00
  45   45   45     Mo   42  --   1.74906902E+02  3.98518093E+01  9.07119281E+00  1.29695754E+01
  46   46   46     Mo   42  --   1.73073448E+02  3.92750855E+01  9.04026451E+00  1.29643732E+01
  47   47   47     Mo   42  --   1.70552077E+02  5.15425925E+01  9.04955122E+00  1.29630535E+01
  48   48   48     Mo   42  --   1.70501687E+02  3.93759536E+01  9.05629053E+00  1.29630364E+01
  49   49   49     Mo   42  --   1.74962948E+02  4.40252949E+01  9.07402130E+00  1.29695289E+01
  50   50   50     Mo   42  --   1.73058124E+02  3.95059338E+01  9.04072083E+00  1.29643895E+01
  51   51   51     Hf   72  --   2.02632058E+02  6.98421087E+01  8.36031895E+00  1.12980031E+01
  52   52   52     Hf   72  --   2.02732347E+02  7.85277911E+01  8.35094234E+00  1.12979594E+01
------------------------------------------------------------------------------------------------
  Sum                            4.79062836E+03  8.05677246E+02 -1.44088297E-09  4.16000007E+02
```

critic2 took 11.2 s, reading the grids included, with 16 threads (AMD EPYC).

| Element | Valence | Mean N | Hirshfeld charge (e) | Bader charge (e) |
| --- | --- | --- | --- | --- |
| Hf | 12 | 11.298 | +0.702 | +2.788 |
| Mo | 14 | 12.966 | +1.034 | +3.217 |
| F | 7 | 7.173 | -0.173 | -0.565 |

The nominal charges are oxidation states that were assumed with the composition, and not calculated, so they need not be this structure's. Against them the mean Bader charges are Hf +2.79 for +4 (70%), Mo +3.22 for +6 (54%) and F -0.57 for -1 (57%).

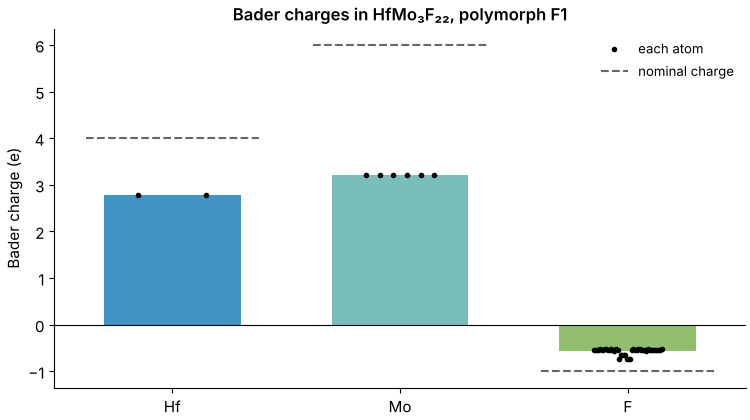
The Bader charge of each atom (dots) and each element's mean (bars), with the assumed nominal charges (dashed).

Neighbours are pairs with no third atom in the sphere that they span, and within 1.2 times either atom's nearest distance, with each distance scaled by the two covalent radii. A contact with under a fifth of the density of the densest one between the same elements is left out, as is one whose line dips twice. Along each pair's straight line the density of all electrons was interpolated, and its least value found. That lies close to the bond critical point of an unbent bond. It is low where closed shells touch, and higher where electrons are shared. Its place divides the distance into two radii.

| Pair | Distance (Å) | In the cell | Least density (e/Å³) | First radius (Å) | Second radius (Å) |
| --- | --- | --- | --- | --- | --- |
| Mo1–F35 | 1.825 | 1 | 1.195 | 0.97 | 0.86 |
| Mo2–F8 | 1.825 | 1 | 1.195 | 0.97 | 0.86 |
| Mo5–F30 | 1.825 | 1 | 1.194 | 0.97 | 0.86 |
| Mo3–F9 | 1.826 | 1 | 1.194 | 0.97 | 0.86 |
| Mo4–F12 | 1.826 | 1 | 1.194 | 0.97 | 0.86 |
| Mo6–F29 | 1.826 | 1 | 1.195 | 0.97 | 0.86 |
| Mo3–F15 | 1.827 | 1 | 1.190 | 0.97 | 0.86 |
| Mo4–F44 | 1.827 | 1 | 1.191 | 0.97 | 0.86 |
| Mo2–F37 | 1.828 | 1 | 1.187 | 0.97 | 0.86 |
| Mo2–F38 | 1.828 | 1 | 1.187 | 0.97 | 0.86 |
| Mo3–F43 | 1.828 | 1 | 1.186 | 0.97 | 0.86 |
| Mo6–F42 | 1.828 | 1 | 1.187 | 0.97 | 0.86 |
| Mo6–F32 | 1.828 | 1 | 1.187 | 0.97 | 0.86 |
| Mo1–F5 | 1.829 | 1 | 1.183 | 0.97 | 0.86 |
| Mo4–F13 | 1.829 | 1 | 1.186 | 0.97 | 0.86 |
| Mo5–F26 | 1.829 | 1 | 1.183 | 0.97 | 0.86 |
| Mo1–F3 | 1.830 | 1 | 1.180 | 0.97 | 0.86 |
| Mo5–F41 | 1.830 | 1 | 1.180 | 0.97 | 0.86 |
| Mo1–F6 | 1.831 | 1 | 1.179 | 0.97 | 0.86 |
| Mo3–F11 | 1.831 | 1 | 1.175 | 0.97 | 0.86 |
| Mo4–F10 | 1.831 | 1 | 1.175 | 0.97 | 0.86 |
| Mo5–F31 | 1.831 | 1 | 1.179 | 0.97 | 0.86 |
| Mo2–F2 | 1.832 | 1 | 1.171 | 0.97 | 0.86 |
| Mo6–F25 | 1.832 | 1 | 1.172 | 0.97 | 0.86 |
| Mo1–F4 | 1.834 | 1 | 1.166 | 0.97 | 0.86 |
| Mo1–F36 | 1.835 | 1 | 1.163 | 0.97 | 0.86 |
| Mo2–F7 | 1.835 | 1 | 1.164 | 0.97 | 0.86 |
| Mo5–F40 | 1.835 | 1 | 1.165 | 0.97 | 0.86 |
| Mo5–F27 | 1.835 | 1 | 1.163 | 0.97 | 0.86 |
| Mo6–F39 | 1.835 | 1 | 1.163 | 0.97 | 0.86 |
| Mo2–F1 | 1.836 | 1 | 1.162 | 0.97 | 0.86 |
| Mo3–F33 | 1.836 | 1 | 1.160 | 0.97 | 0.86 |
| Mo4–F16 | 1.836 | 1 | 1.160 | 0.97 | 0.86 |
| Mo6–F28 | 1.836 | 1 | 1.162 | 0.97 | 0.86 |
| Mo3–F14 | 1.841 | 1 | 1.144 | 0.98 | 0.87 |
| Mo4–F34 | 1.841 | 1 | 1.144 | 0.98 | 0.87 |
| Hf1–F20 | 1.883 | 1 | 1.031 | 1.00 | 0.89 |
| Hf2–F18 | 1.883 | 1 | 1.031 | 1.00 | 0.89 |
| Hf1–F21 | 1.884 | 1 | 1.028 | 1.00 | 0.89 |
| Hf2–F19 | 1.884 | 1 | 1.029 | 1.00 | 0.89 |
| Hf2–F22 | 2.018 | 1 | 0.711 | 1.07 | 0.95 |
| Hf1–F23 | 2.019 | 1 | 0.712 | 1.07 | 0.95 |
| Hf1–F24 | 2.022 | 1 | 0.702 | 1.07 | 0.95 |
| Hf2–F17 | 2.023 | 1 | 0.703 | 1.07 | 0.95 |
| Hf2–F23 | 2.186 | 1 | 0.457 | 1.16 | 1.03 |
| Hf1–F22 | 2.187 | 1 | 0.457 | 1.16 | 1.03 |
| Hf1–F17 | 2.191 | 1 | 0.451 | 1.16 | 1.03 |
| Hf2–F24 | 2.191 | 1 | 0.452 | 1.16 | 1.03 |

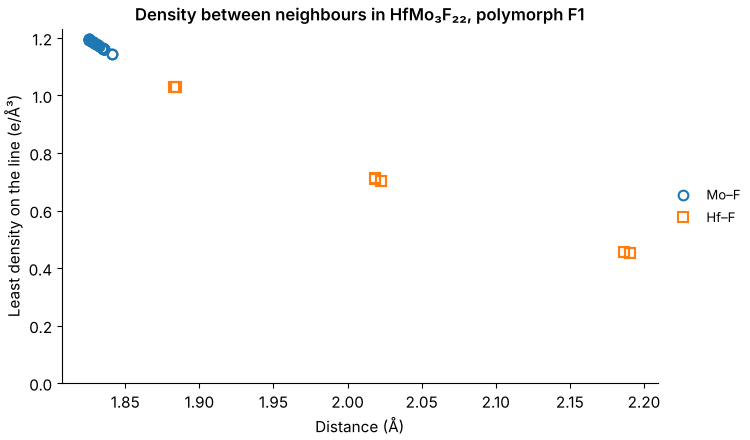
The least electron density on the straight line between each pair of neighbours, against their distance.

This is the density in e/Å³ along the densest contact of each pair of elements, against the share of the way from the first atom to the second.

| Share | Mo–F, 1.83 Å | Hf–F, 1.88 Å |
| --- | --- | --- |
| 0.15 | 58.7 | 116 |
| 0.20 | 15.4 | 35.6 |
| 0.25 | 8.26 | 14 |
| 0.30 | 5.72 | 7.24 |
| 0.35 | 3.76 | 4.06 |
| 0.40 | 2.39 | 2.35 |
| 0.45 | 1.6 | 1.47 |
| 0.50 | 1.25 | 1.09 |
| 0.55 | 1.22 | 1.05 |
| 0.60 | 1.48 | 1.28 |
| 0.65 | 2.05 | 1.82 |
| 0.70 | 3.04 | 2.76 |
| 0.75 | 4.66 | 4.34 |
| 0.80 | 7.11 | 6.79 |
| 0.85 | 10.3 | 10.1 |

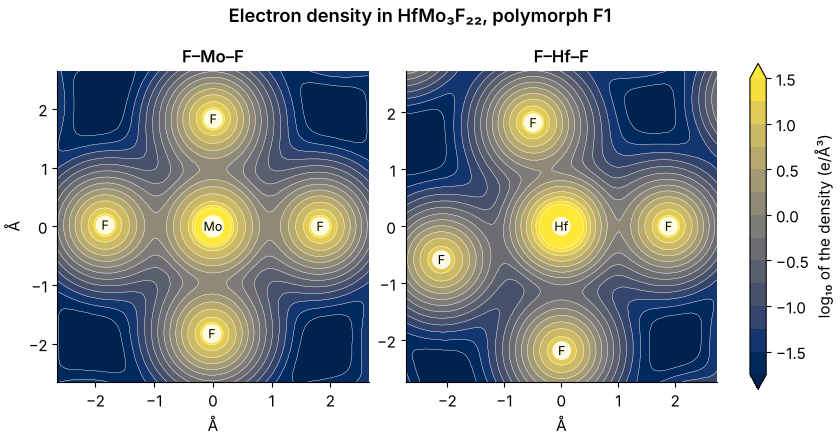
The density of all electrons in planes through F–Mo–F and F–Hf–F, with contours a quarter of a decade apart. Atoms within 0.35 Å of a plane are labelled.

The electron localisation function, ELF, is near 1 where electrons pair, 0.5 in a uniform gas, and near 0 between closed shells. It was found from the smooth valence orbitals on a grid of 30×60×90 points, so it is only qualitative near a nucleus, and means nothing inside the cores. These are its values along the same lines.

| Share | Mo–F | Hf–F |
| --- | --- | --- |
| 0.25 | 0.82 | 0.85 |
| 0.30 | 0.82 | 0.84 |
| 0.35 | 0.76 | 0.77 |
| 0.40 | 0.58 | 0.57 |
| 0.45 | 0.37 | 0.32 |
| 0.50 | 0.24 | 0.20 |
| 0.55 | 0.30 | 0.27 |
| 0.60 | 0.50 | 0.49 |
| 0.65 | 0.71 | 0.71 |
| 0.70 | 0.79 | 0.80 |
| 0.75 | 0.79 | 0.79 |

| Pair | Mean ELF where the density is least |
| --- | --- |
| Mo–F | 0.25 |
| Hf–F | 0.17 |

Its maxima above 0.6 that lie over 0.45 Å from every nucleus mark bonding pairs, lone pairs, or the closed outer shell of an anion or a cation. One this close to a heavy atom can lie inside its core. In a void with almost no density the function is unreliable. Those over 0.5 Å beyond the nearest atom's covalent radius aren't listed. This is the highest beside each site.

| Nearest site | ELF | Fractional position | Distance (Å) | Next nearest | Its distance (Å) |
| --- | --- | --- | --- | --- | --- |
| Hf1 | 0.89 | 0.367 0.083 0.089 | 0.55 | F21 | 1.69 |
| Hf2 | 0.89 | 0.767 0.983 0.900 | 0.52 | F18 | 1.69 |
| F18 | 0.86 | 0.500 0.083 0.800 | 0.55 | F30 | 2.38 |
| F19 | 0.86 | 0.833 0.750 0.867 | 0.56 | F42 | 2.40 |
| F20 | 0.86 | 0.467 0.917 0.200 | 0.55 | F35 | 2.30 |
| F21 | 0.86 | 0.133 0.250 0.122 | 0.56 | F37 | 2.31 |
| F9 | 0.86 | 0.700 0.683 0.689 | 0.53 | Mo3 | 2.28 |
| F44 | 0.86 | 0.067 0.067 0.456 | 0.54 | Mo4 | 2.32 |
| F30 | 0.86 | 0.733 0.200 0.722 | 0.55 | F18 | 2.33 |
| F12 | 0.85 | 0.333 0.300 0.311 | 0.53 | Mo4 | 2.33 |
| F35 | 0.85 | 0.233 0.800 0.278 | 0.55 | Mo1 | 2.37 |
| F37 | 0.85 | 0.933 0.383 0.056 | 0.55 | Mo2 | 2.37 |
| F38 | 0.85 | 0.767 0.767 0.222 | 0.54 | Mo2 | 2.33 |
| F22 | 0.85 | 0.300 0.833 0.978 | 0.56 | Hf2 | 2.44 |
| F42 | 0.85 | 0.100 0.617 0.956 | 0.55 | Mo6 | 2.35 |
| F32 | 0.85 | 0.267 0.233 0.789 | 0.53 | Mo6 | 2.35 |
| F41 | 0.85 | 0.400 0.483 0.667 | 0.53 | Mo5 | 2.34 |
| F29 | 0.85 | 0.600 0.567 0.833 | 0.55 | Mo6 | 2.38 |
| F15 | 0.85 | 0.900 0.933 0.544 | 0.52 | Mo3 | 2.34 |
| F13 | 0.85 | 0.833 0.367 0.400 | 0.55 | Mo4 | 2.36 |
| F8 | 0.85 | 0.400 0.433 0.156 | 0.53 | F21 | 2.33 |
| F5 | 0.85 | 0.067 0.550 0.433 | 0.53 | Mo1 | 2.30 |
| F3 | 0.85 | 0.533 0.517 0.322 | 0.53 | Mo1 | 2.34 |
| F6 | 0.85 | 0.367 0.900 0.489 | 0.52 | Mo1 | 2.34 |
| F24 | 0.85 | 0.867 0.883 0.078 | 0.52 | Hf1 | 2.39 |
| F26 | 0.85 | 0.967 0.433 0.567 | 0.54 | Mo5 | 2.36 |
| F43 | 0.85 | 0.133 0.633 0.611 | 0.56 | Mo3 | 2.28 |
| F23 | 0.85 | 0.700 0.167 0.022 | 0.54 | Hf2 | 2.44 |
| F17 | 0.85 | 0.100 0.133 0.922 | 0.56 | Hf2 | 2.34 |
| F10 | 0.85 | 0.500 0.050 0.367 | 0.55 | Mo4 | 2.33 |
| F31 | 0.85 | 0.700 0.117 0.522 | 0.55 | Mo5 | 2.33 |
| F11 | 0.85 | 0.467 0.983 0.633 | 0.56 | Mo3 | 2.33 |
| F2 | 0.85 | 0.067 0.483 0.256 | 0.55 | Mo2 | 2.32 |
| F25 | 0.85 | 0.000 0.533 0.733 | 0.55 | Mo6 | 2.34 |
| F28 | 0.85 | 0.800 0.283 0.900 | 0.54 | Mo6 | 2.32 |
| F40 | 0.85 | 0.133 0.183 0.633 | 0.55 | Mo5 | 2.33 |
| F36 | 0.85 | 0.667 0.650 0.544 | 0.53 | Mo1 | 2.33 |
| F1 | 0.85 | 0.233 0.700 0.100 | 0.55 | Mo2 | 2.38 |
| F39 | 0.85 | 0.400 0.367 0.000 | 0.54 | Mo6 | 2.35 |
| F27 | 0.85 | 0.333 0.400 0.467 | 0.55 | Mo5 | 2.35 |
| F33 | 0.85 | 0.967 0.017 0.767 | 0.53 | Mo3 | 2.35 |
| F7 | 0.85 | 0.633 0.683 0.011 | 0.56 | Mo2 | 2.33 |
| F4 | 0.85 | 0.867 0.850 0.389 | 0.55 | Mo1 | 2.37 |
| F16 | 0.85 | 0.067 0.983 0.256 | 0.54 | Mo4 | 2.31 |
| F34 | 0.85 | 0.667 0.200 0.189 | 0.56 | Mo4 | 2.29 |
| F14 | 0.85 | 0.333 0.800 0.811 | 0.56 | Mo3 | 2.32 |
| Mo3 | 0.83 | 0.067 0.800 0.700 | 0.53 | F14 | 1.49 |
| Mo4 | 0.83 | 0.933 0.183 0.356 | 0.51 | F44 | 1.51 |
| Mo5 | 0.83 | 0.500 0.250 0.600 | 0.52 | F40 | 1.46 |
| Mo1 | 0.83 | 0.500 0.667 0.422 | 0.53 | F36 | 1.43 |
| Mo6 | 0.83 | 0.167 0.483 0.856 | 0.52 | F42 | 1.52 |
| Mo2 | 0.83 | 0.733 0.600 0.133 | 0.52 | F38 | 1.53 |

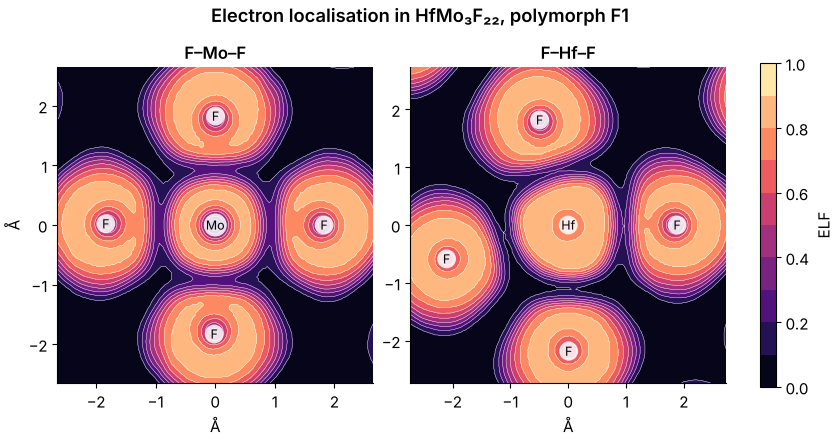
The electron localisation function of the valence electrons in planes through F–Mo–F and F–Hf–F. Atoms within 0.35 Å of a plane are labelled, and values inside their cores mean nothing. Any specks or ragged edges where the density is low are numerical noise.

VASP averages an electron's electrostatic energy in the smooth density over a small sphere round each nucleus. Between atoms of one element, a lower energy tends to bind the core electrons more tightly. It isn't a core level, which also feels exchange and correlation, and the true shape of the atom's own shells inside its sphere. So calculated core levels can split by more or less. These are VASP's values in eV, with the atoms in order of atomic number.

```
 average (electrostatic) potential at core
       1-121.8267       2-121.8742       3-121.8251       4-121.8134       5-121.8361
       6-121.8179       7-121.8500       8-121.8767       9-121.8862      10-121.8540
      11-121.8538      12-121.8861      13-121.8813      14-121.8688      15-121.9136
      16-121.8803      17-121.5887      18-120.4767      19-120.4760      20-120.4754
      21-120.4749      22-121.5480      23-121.5486      24-121.5880      25-121.8734
      26-121.8365      27-121.8031      28-121.8274      29-121.8753      30-121.8654
      31-121.8201      32-121.8288      33-121.8798      34-121.8693      35-121.8629
      36-121.8037      37-121.8506      38-121.8292      39-121.8484      40-121.8150
      41-121.8256      42-121.8509      43-121.8822      44-121.9161      45-116.3892
      46-116.4108      47-116.4438      48-116.4448      49-116.3904      50-116.4108
      51 -97.5451      52 -97.5447
```

| Site | Energy at the core (eV) | Below the element's mean (eV) | Madelung potential of the Bader charges (V) | Of the nominal charges (V) |
| --- | --- | --- | --- | --- |
| Hf1 | -97.545 | 0.00 | -23.89 | -35.09 |
| Hf2 | -97.545 | 0.00 | -23.88 | -35.08 |
| Mo1 | -116.389 | -0.03 | -28.82 | -53.51 |
| Mo2 | -116.411 | 0.00 | -28.72 | -53.08 |
| Mo3 | -116.444 | +0.03 | -28.76 | -53.41 |
| Mo4 | -116.445 | +0.03 | -28.76 | -53.41 |
| Mo5 | -116.390 | -0.02 | -28.82 | -53.50 |
| Mo6 | -116.411 | 0.00 | -28.72 | -53.08 |
| F1 | -121.827 | +0.12 | +8.18 | +15.58 |
| F2 | -121.874 | +0.17 | +8.15 | +15.50 |
| F3 | -121.825 | +0.12 | +7.77 | +14.77 |
| F4 | -121.813 | +0.11 | +8.07 | +15.23 |
| F5 | -121.836 | +0.13 | +7.72 | +14.72 |
| F6 | -121.818 | +0.12 | +7.79 | +14.73 |
| F7 | -121.850 | +0.15 | +8.28 | +15.77 |
| F8 | -121.877 | +0.17 | +7.73 | +15.02 |
| F9 | -121.886 | +0.18 | +7.68 | +14.77 |
| F10 | -121.854 | +0.15 | +8.05 | +15.25 |
| F11 | -121.854 | +0.15 | +8.05 | +15.26 |
| F12 | -121.886 | +0.18 | +7.68 | +14.75 |
| F13 | -121.881 | +0.18 | +7.80 | +14.81 |
| F14 | -121.869 | +0.17 | +8.52 | +15.66 |
| F15 | -121.914 | +0.21 | +7.76 | +14.78 |
| F16 | -121.880 | +0.18 | +8.15 | +15.08 |
| F17 | -121.589 | -0.11 | +11.53 | +15.53 |
| F18 | -120.477 | -1.23 | +7.98 | +10.91 |
| F19 | -120.476 | -1.23 | +8.02 | +10.97 |
| F20 | -120.475 | -1.23 | +7.97 | +10.90 |
| F21 | -120.475 | -1.23 | +8.01 | +10.97 |
| F22 | -121.548 | -0.15 | +11.20 | +14.96 |
| F23 | -121.549 | -0.15 | +11.20 | +14.97 |
| F24 | -121.588 | -0.11 | +11.53 | +15.52 |
| F25 | -121.873 | +0.17 | +8.15 | +15.49 |
| F26 | -121.837 | +0.13 | +7.72 | +14.72 |
| F27 | -121.803 | +0.10 | +8.17 | +15.33 |
| F28 | -121.827 | +0.13 | +8.18 | +15.58 |
| F29 | -121.875 | +0.17 | +7.73 | +15.02 |
| F30 | -121.865 | +0.16 | +7.70 | +14.84 |
| F31 | -121.820 | +0.12 | +7.79 | +14.73 |
| F32 | -121.829 | +0.13 | +7.80 | +15.07 |
| F33 | -121.880 | +0.18 | +8.16 | +15.09 |
| F34 | -121.869 | +0.17 | +8.52 | +15.67 |
| F35 | -121.863 | +0.16 | +7.70 | +14.83 |
| F36 | -121.804 | +0.10 | +8.17 | +15.33 |
| F37 | -121.851 | +0.15 | +7.85 | +15.26 |
| F38 | -121.829 | +0.13 | +7.80 | +15.06 |
| F39 | -121.848 | +0.15 | +8.27 | +15.76 |
| F40 | -121.815 | +0.11 | +8.07 | +15.24 |
| F41 | -121.826 | +0.12 | +7.78 | +14.79 |
| F42 | -121.851 | +0.15 | +7.84 | +15.26 |
| F43 | -121.882 | +0.18 | +7.79 | +14.80 |
| F44 | -121.916 | +0.21 | +7.76 | +14.78 |

The Madelung potentials are Ewald sums over point charges at the other nuclei. A higher one binds electrons more tightly, but it leaves out the atom's own charge and the shapes of its neighbours, so it need not follow small shifts. Their energy, E = ½ Σ qV, is -8.62 eV per atom with the Bader charges and -27.40 with the nominal ones.

## Thermal conductivity of the lattice of polymorph F1

The phonons here are calculated in the learned interatomic potential that was used for the structure search.

Phonons carry heat in two ways. Each mode travels as a particle until it is scattered, which gives κ = Σ c·v·v·τ/V from its heat capacity c, group velocity v and lifetime τ. Where branches lie closer together than their widths, heat also passes between them like a wave. That second part, the coherence, comes from the terms of the Green–Kubo formula that join two different branches at one wave vector, each weighted by a Lorentzian of their difference in frequency with the sum of their widths. It is negligible in simple crystals, but its share grows with temperature, and it can dominate in large or soft cells. Both need the modes' widths, and so the cubic part of the energy.

Polymorph F1's values are those of ordering F1-1 (P1, 52 atoms) alone. It stands for 100% of the weight at 300 K, which is its own and that of any other orderings that weren't calculated and are assigned to it. It is periodic, so disorder among the sites isn't included.

### Polymorph F1

The structure (52 atoms in the primitive cell) is at rest in the potential, and its harmonic constants come from a supercell of 3224 atoms.

#### How anharmonic it is

Six supercells were drawn at each temperature from the harmonic phonons' own distribution of displacements, with zero-point motion and without modes under 0.3 THz. The measure is the rms of the force that the harmonic constants miss, over the rms of the whole force. The test's supercell is smaller than the phonons', and has harmonic constants of its own. Perturbation theory is taken here to be rough where that passes 0.4.

| T (K) | All atoms | F | Mo | Hf |
| --- | --- | --- | --- | --- |
| 100 | 0.236 | 0.255 | 0.214 | 0.203 |
| 300 | 0.469 | 0.532 | 0.349 | 0.355 |
| 600 | 0.649 | 0.722 | 0.467 | 0.456 |

#### Third-order force constants

Each atom of the primitive cell was moved by ±0.03 Å along each axis, together with each atom within 5.18 Å of it, in a supercell of 208 atoms. That took 88,560 supercells. From the force F on a third atom, Φ = −[F(+,+) − F(+,−) − F(−,+) + F(−,−)]/(4h²), where h is the step. The constants were kept for the 55,528 ordered sets of three atoms, the first in the primitive cell, that all lie within that range of one another. They should not depend on the order of the three, and averaging over the orders changed them by 0.21%. They should also sum to zero over any one atom, since moving the whole crystal costs nothing. The cut-off breaks that rule slightly, and restoring it changed them by 0.56%.

#### Widths

A mode decays into two others, or merges with one, at a rate given by the golden rule, and its width is that rate over 2π. The sum runs over a mesh of 96 wave vectors, of which 50 are distinct, with tetrahedra for the conservation of energy. Natural isotopes add a width that doesn't depend on temperature. Widths here are full widths in THz, and a lifetime is τ = 1/(2π × width). These are the optical modes at Γ. The rule fails for a mode that is wider than its frequency, and overstates the isotopes' width in a flat branch. No separate long-range electric term is added to the phonons, so the splitting of longitudinal from transverse optical modes is missing at Γ and rough near it.

| Mode | THz | Width at 100 K | 300 K | 600 K | From isotopes | Lifetime at 300 K (ps) |
| --- | --- | --- | --- | --- | --- | --- |
| 4 | 0.63 | 0.0342 | 0.1069 | 0.2148 | 0.0000 | 1.49 |
| 5 | 0.78 | 0.0337 | 0.1045 | 0.2097 | 0.0000 | 1.52 |
| 6 | 0.81 | 0.0503 | 0.1551 | 0.3111 | 0.0001 | 1.03 |
| 7 | 0.85 | 0.0299 | 0.0936 | 0.1880 | 0.0000 | 1.70 |
| 8 | 0.85 | 0.0578 | 0.1781 | 0.3574 | 0.0001 | 0.893 |
| 9 | 0.89 | 0.0439 | 0.1367 | 0.2743 | 0.0001 | 1.16 |
| 10 | 0.98 | 0.0515 | 0.1581 | 0.3169 | 0.0001 | 1.01 |
| 11 | 0.99 | 0.0295 | 0.0920 | 0.1847 | 0.0001 | 1.73 |
| 12 | 1.12 | 0.0480 | 0.1477 | 0.2962 | 0.0001 | 1.08 |
| 13 | 1.16 | 0.0486 | 0.1504 | 0.3019 | 0.0002 | 1.06 |
| 14 | 1.26 | 0.0410 | 0.1279 | 0.2569 | 0.0001 | 1.24 |
| 15 | 1.33 | 0.0445 | 0.1398 | 0.2809 | 0.0003 | 1.14 |
| 16 | 1.40 | 0.0388 | 0.1221 | 0.2458 | 0.0003 | 1.30 |
| 17 | 1.46 | 0.0533 | 0.1640 | 0.3290 | 0.0003 | 0.968 |
| 18 | 1.54 | 0.0447 | 0.1394 | 0.2802 | 0.0004 | 1.14 |
| 19 | 1.59 | 0.0393 | 0.1240 | 0.2495 | 0.0002 | 1.28 |
| 20 | 1.68 | 0.0568 | 0.1782 | 0.3587 | 0.0011 | 0.887 |
| 21 | 1.71 | 0.0489 | 0.1547 | 0.3112 | 0.0006 | 1.03 |
| 22 | 1.73 | 0.0576 | 0.1806 | 0.3633 | 0.0003 | 0.879 |
| 23 | 1.76 | 0.0668 | 0.2152 | 0.4339 | 0.0005 | 0.738 |
| 24 | 1.84 | 0.0797 | 0.2481 | 0.4985 | 0.0002 | 0.641 |
| 25 | 1.89 | 0.0967 | 0.3044 | 0.6126 | 0.0003 | 0.522 |
| 26 | 1.95 | 0.0738 | 0.2373 | 0.4785 | 0.0000 | 0.671 |
| 27 | 1.96 | 0.0783 | 0.2483 | 0.4998 | 0.0000 | 0.641 |
| 28 | 2.03 | 0.0981 | 0.3124 | 0.6289 | 0.0000 | 0.509 |
| 29 | 2.06 | 0.1001 | 0.3229 | 0.6513 | 0.0000 | 0.493 |
| 30 | 2.16 | 0.0840 | 0.2682 | 0.5403 | 0.0000 | 0.593 |
| 31 | 2.18 | 0.0775 | 0.2450 | 0.4930 | 0.0000 | 0.650 |
| 32 | 2.20 | 0.1353 | 0.4341 | 0.8747 | 0.0000 | 0.367 |
| 33 | 2.22 | 0.1081 | 0.3429 | 0.6904 | 0.0000 | 0.464 |
| 34 | 2.30 | 0.1338 | 0.4204 | 0.8452 | 0.0000 | 0.379 |
| 35 | 2.31 | 0.1305 | 0.4075 | 0.8189 | 0.0000 | 0.391 |
| 36 | 2.36 | 0.1466 | 0.4575 | 0.9191 | 0.0000 | 0.348 |
| 37 | 2.37 | 0.1241 | 0.3881 | 0.7799 | 0.0000 | 0.410 |
| 38 | 2.45 | 0.1717 | 0.5323 | 1.0686 | 0.0000 | 0.299 |
| 39 | 2.57 | 0.1670 | 0.5160 | 1.0358 | 0.0000 | 0.308 |
| 40 | 2.66 | 0.1909 | 0.5857 | 1.1746 | 0.0000 | 0.272 |
| 41 | 3.17 | 0.1463 | 0.4415 | 0.8842 | 0.0000 | 0.361 |
| 42 | 3.20 | 0.1541 | 0.4814 | 0.9703 | 0.0000 | 0.331 |
| 43 | 3.54 | 0.1144 | 0.3576 | 0.7222 | 0.0000 | 0.445 |
| 44 | 3.57 | 0.1090 | 0.3343 | 0.6714 | 0.0000 | 0.476 |
| 45 | 3.66 | 0.1008 | 0.3067 | 0.6158 | 0.0000 | 0.519 |
| 46 | 3.87 | 0.0936 | 0.2791 | 0.5609 | 0.0000 | 0.570 |
| 47 | 3.95 | 0.0658 | 0.1951 | 0.3922 | 0.0000 | 0.816 |
| 48 | 4.01 | 0.0643 | 0.1949 | 0.3923 | 0.0004 | 0.815 |
| 49 | 4.02 | 0.0917 | 0.2708 | 0.5435 | 0.0000 | 0.588 |
| 50 | 4.03 | 0.0945 | 0.2779 | 0.5583 | 0.0000 | 0.573 |
| 51 | 4.08 | 0.0868 | 0.2520 | 0.5050 | 0.0000 | 0.632 |
| 52 | 4.09 | 0.0834 | 0.2450 | 0.4912 | 0.0001 | 0.650 |
| 53 | 4.12 | 0.0759 | 0.2243 | 0.4508 | 0.0000 | 0.710 |
| 54 | 4.15 | 0.0756 | 0.2242 | 0.4501 | 0.0001 | 0.710 |
| 55 | 4.18 | 0.1050 | 0.3083 | 0.6176 | 0.0000 | 0.516 |
| 56 | 4.23 | 0.0852 | 0.2511 | 0.5037 | 0.0000 | 0.634 |
| 57 | 4.23 | 0.1327 | 0.3817 | 0.7623 | 0.0000 | 0.417 |
| 58 | 4.31 | 0.1134 | 0.3260 | 0.6515 | 0.0000 | 0.488 |
| 59 | 4.35 | 0.1147 | 0.3362 | 0.6733 | 0.0000 | 0.473 |
| 60 | 4.40 | 0.0893 | 0.2580 | 0.5156 | 0.0000 | 0.617 |
| 61 | 4.43 | 0.0996 | 0.2881 | 0.5757 | 0.0000 | 0.553 |
| 62 | 4.51 | 0.0936 | 0.2717 | 0.5431 | 0.0000 | 0.586 |
| 63 | 4.55 | 0.0702 | 0.2134 | 0.4292 | 0.0000 | 0.746 |
| 64 | 4.61 | 0.0716 | 0.2345 | 0.4761 | 0.0001 | 0.678 |
| 65 | 4.61 | 0.0500 | 0.1608 | 0.3256 | 0.0000 | 0.989 |
| 66 | 4.85 | 0.1037 | 0.3642 | 0.7457 | 0.0000 | 0.437 |
| 67 | 5.38 | 0.0564 | 0.1958 | 0.4012 | 0.0006 | 0.810 |
| 68 | 5.66 | 0.0510 | 0.1947 | 0.4041 | 0.0000 | 0.817 |
| 69 | 5.83 | 0.1107 | 0.3362 | 0.6757 | 0.0000 | 0.473 |
| 70 | 6.00 | 0.1043 | 0.3075 | 0.6157 | 0.0003 | 0.517 |
| 71 | 6.55 | 0.1042 | 0.3009 | 0.6010 | 0.0000 | 0.529 |
| 72 | 7.33 | 0.0202 | 0.0671 | 0.1362 | 0.0003 | 2.36 |
| 73 | 7.34 | 0.0202 | 0.0690 | 0.1403 | 0.0019 | 2.25 |
| 74 | 7.39 | 0.0168 | 0.0565 | 0.1147 | 0.0042 | 2.62 |
| 75 | 7.41 | 0.0208 | 0.0729 | 0.1486 | 0.0074 | 1.98 |
| 76 | 7.45 | 0.0234 | 0.0721 | 0.1451 | 0.0051 | 2.06 |
| 77 | 7.47 | 0.0185 | 0.0612 | 0.1241 | 0.0042 | 2.43 |
| 78 | 7.52 | 0.0210 | 0.0703 | 0.1426 | 0.0066 | 2.07 |
| 79 | 7.56 | 0.0262 | 0.0840 | 0.1697 | 0.0033 | 1.82 |
| 80 | 7.57 | 0.0352 | 0.1055 | 0.2117 | 0.0033 | 1.46 |
| 81 | 7.66 | 0.0344 | 0.1028 | 0.2062 | 0.0044 | 1.48 |
| 82 | 7.72 | 0.0256 | 0.0851 | 0.1729 | 0.0032 | 1.80 |
| 83 | 7.84 | 0.0335 | 0.1031 | 0.2077 | 0.0046 | 1.48 |
| 84 | 7.90 | 0.0291 | 0.0992 | 0.2017 | 0.0060 | 1.51 |
| 85 | 7.99 | 0.0379 | 0.1120 | 0.2244 | 0.0028 | 1.39 |
| 86 | 8.12 | 0.0351 | 0.1030 | 0.2060 | 0.0091 | 1.42 |
| 87 | 8.14 | 0.0239 | 0.0698 | 0.1396 | 0.0046 | 2.14 |
| 88 | 8.19 | 0.0203 | 0.0607 | 0.1218 | 0.0055 | 2.40 |
| 89 | 8.20 | 0.0348 | 0.0956 | 0.1897 | 0.0061 | 1.57 |
| 90 | 8.44 | 0.1168 | 0.3061 | 0.6055 | 0.0000 | 0.520 |
| 91 | 9.26 | 0.1175 | 0.3526 | 0.7141 | 0.0000 | 0.451 |
| 92 | 9.30 | 0.0373 | 0.0919 | 0.1797 | 0.0000 | 1.73 |
| 93 | 9.32 | 0.0394 | 0.0965 | 0.1884 | 0.0000 | 1.65 |
| 94 | 9.37 | 0.0582 | 0.1428 | 0.2794 | 0.0000 | 1.11 |
| 95 | 9.39 | 0.0706 | 0.2002 | 0.4033 | 0.0000 | 0.795 |
| 96 | 9.40 | 0.0549 | 0.1378 | 0.2709 | 0.0000 | 1.15 |
| 97 | 9.42 | 0.0549 | 0.1328 | 0.2590 | 0.0000 | 1.20 |
| 98 | 9.43 | 0.0473 | 0.1163 | 0.2272 | 0.0000 | 1.37 |
| 99 | 9.44 | 0.0564 | 0.1361 | 0.2654 | 0.0000 | 1.17 |
| 100 | 9.46 | 0.0462 | 0.1135 | 0.2218 | 0.0000 | 1.40 |
| 101 | 9.46 | 0.0530 | 0.1286 | 0.2510 | 0.0000 | 1.24 |
| 102 | 9.49 | 0.0611 | 0.1461 | 0.2844 | 0.0000 | 1.09 |
| 103 | 9.50 | 0.0888 | 0.2082 | 0.4044 | 0.0000 | 0.765 |
| 104 | 9.51 | 0.0609 | 0.1474 | 0.2875 | 0.0000 | 1.08 |
| 105 | 9.55 | 0.0511 | 0.1242 | 0.2422 | 0.0000 | 1.28 |
| 106 | 9.59 | 0.0640 | 0.1623 | 0.3189 | 0.0000 | 0.980 |
| 107 | 9.60 | 0.0579 | 0.1420 | 0.2774 | 0.0000 | 1.12 |
| 108 | 9.67 | 0.0469 | 0.1156 | 0.2261 | 0.0000 | 1.38 |
| 109 | 9.73 | 0.0467 | 0.1151 | 0.2251 | 0.0000 | 1.38 |
| 110 | 10.56 | 0.0773 | 0.2078 | 0.4118 | 0.0001 | 0.766 |
| 111 | 10.95 | 0.1209 | 0.3553 | 0.7228 | 0.0000 | 0.448 |
| 112 | 11.95 | 0.1942 | 0.5692 | 1.1497 | 0.0000 | 0.280 |
| 113 | 13.79 | 0.1955 | 0.4956 | 0.9739 | 0.0000 | 0.321 |
| 114 | 14.96 | 0.0849 | 0.1734 | 0.3279 | 0.0000 | 0.918 |
| 115 | 15.19 | 0.2648 | 0.5552 | 1.0524 | 0.0003 | 0.286 |
| 116 | 15.90 | 0.1253 | 0.2823 | 0.5425 | 0.0001 | 0.563 |
| 117 | 19.27 | 0.0216 | 0.1187 | 0.2649 | 0.0002 | 1.34 |
| 118 | 19.32 | 0.0210 | 0.1077 | 0.2379 | 0.0003 | 1.47 |
| 119 | 19.40 | 0.0233 | 0.1288 | 0.2872 | 0.0000 | 1.24 |
| 120 | 19.47 | 0.0199 | 0.1047 | 0.2324 | 0.0000 | 1.52 |
| 121 | 19.49 | 0.0188 | 0.1081 | 0.2419 | 0.0000 | 1.47 |
| 122 | 19.50 | 0.0210 | 0.1213 | 0.2717 | 0.0000 | 1.31 |
| 123 | 19.53 | 0.0192 | 0.1082 | 0.2414 | 0.0000 | 1.47 |
| 124 | 19.56 | 0.0214 | 0.1170 | 0.2598 | 0.0000 | 1.36 |
| 125 | 19.58 | 0.0159 | 0.0859 | 0.1906 | 0.0000 | 1.85 |
| 126 | 19.65 | 0.0207 | 0.1087 | 0.2401 | 0.0000 | 1.46 |
| 127 | 19.71 | 0.0163 | 0.0761 | 0.1651 | 0.0000 | 2.09 |
| 128 | 19.76 | 0.0219 | 0.0734 | 0.1526 | 0.0003 | 2.16 |
| 129 | 19.80 | 0.0146 | 0.0546 | 0.1147 | 0.0001 | 2.91 |
| 130 | 19.85 | 0.0217 | 0.0728 | 0.1512 | 0.0001 | 2.18 |
| 131 | 20.45 | 0.0887 | 0.1456 | 0.2615 | 0.0001 | 1.09 |
| 132 | 20.85 | 0.0171 | 0.0472 | 0.0934 | 0.0005 | 3.34 |
| 133 | 21.15 | 0.0399 | 0.1106 | 0.2193 | 0.0177 | 1.24 |
| 134 | 21.20 | 0.0353 | 0.1018 | 0.2032 | 0.0086 | 1.44 |
| 135 | 21.26 | 0.0355 | 0.1031 | 0.2062 | 0.0136 | 1.36 |
| 136 | 21.38 | 0.0341 | 0.0952 | 0.1891 | 0.0131 | 1.47 |
| 137 | 21.45 | 0.0329 | 0.0928 | 0.1844 | 0.0151 | 1.48 |
| 138 | 21.49 | 0.0312 | 0.0886 | 0.1765 | 0.0243 | 1.41 |
| 139 | 21.49 | 0.0278 | 0.0765 | 0.1515 | 0.0269 | 1.54 |
| 140 | 21.55 | 0.0334 | 0.0944 | 0.1880 | 0.0242 | 1.34 |
| 141 | 21.64 | 0.0278 | 0.0751 | 0.1481 | 0.0244 | 1.60 |
| 142 | 21.76 | 0.0328 | 0.0896 | 0.1770 | 0.0205 | 1.45 |
| 143 | 21.92 | 0.0324 | 0.0810 | 0.1573 | 0.0140 | 1.68 |
| 144 | 22.10 | 0.0262 | 0.0660 | 0.1282 | 0.0145 | 1.98 |
| 145 | 22.34 | 0.0200 | 0.0530 | 0.1040 | 0.0031 | 2.84 |
| 146 | 22.41 | 0.0077 | 0.0222 | 0.0440 | 0.0002 | 7.12 |
| 147 | 22.43 | 0.0039 | 0.0111 | 0.0221 | 0.0002 | 14.0 |
| 148 | 22.45 | 0.0077 | 0.0213 | 0.0421 | 0.0004 | 7.32 |
| 149 | 22.46 | 0.0061 | 0.0170 | 0.0337 | 0.0005 | 9.10 |
| 150 | 22.50 | 0.0063 | 0.0169 | 0.0331 | 0.0002 | 9.32 |
| 151 | 22.66 | 0.0197 | 0.0491 | 0.0951 | 0.0031 | 3.05 |
| 152 | 23.18 | 0.0571 | 0.1228 | 0.2305 | 0.0250 | 1.08 |
| 153 | 23.31 | 0.0676 | 0.1408 | 0.2626 | 0.0146 | 1.02 |
| 154 | 23.49 | 0.2373 | 0.4555 | 0.8335 | 0.0246 | 0.332 |
| 155 | 23.63 | 0.3608 | 0.6728 | 1.2224 | 0.0197 | 0.230 |
| 156 | 23.86 | 0.4933 | 0.9067 | 1.6412 | 0.0093 | 0.174 |

Over the whole mesh at 300 K, with the branches numbered by frequency and the means weighted by heat capacity:

| Branch | Mean THz | Heat capacity (kJ/(m³ K)) | Mean speed (km/s) | Mean width (THz) | Particle conductivity (mW/(m K)) |
| --- | --- | --- | --- | --- | --- |
| 1 | 0.56 | 18.2 | 2.607 | 0.1351 | 97.7 |
| 2 | 0.70 | 18.5 | 1.620 | 0.1200 | 50.2 |
| 3 | 0.79 | 18.5 | 1.397 | 0.1279 | 30.2 |
| 4 | 0.86 | 18.7 | 0.984 | 0.1387 | 10.9 |
| 5 | 0.93 | 18.7 | 0.906 | 0.1426 | 8.5 |
| 6 | 0.99 | 18.7 | 0.922 | 0.1526 | 8.8 |
| 7 | 1.05 | 18.7 | 0.744 | 0.1578 | 5.0 |
| 8 | 1.10 | 18.7 | 0.652 | 0.1577 | 3.9 |
| 9 | 1.14 | 18.7 | 0.647 | 0.1580 | 3.9 |
| 10 | 1.18 | 18.7 | 0.605 | 0.1544 | 3.5 |
| 11 | 1.23 | 18.7 | 0.620 | 0.1646 | 3.3 |
| 12 | 1.27 | 18.7 | 0.563 | 0.1553 | 3.0 |
| 13 | 1.32 | 18.7 | 0.597 | 0.1572 | 3.0 |
| 14 | 1.37 | 18.7 | 0.539 | 0.1634 | 2.8 |
| 15 | 1.41 | 18.7 | 0.498 | 0.1682 | 2.0 |
| 16 | 1.45 | 18.7 | 0.458 | 0.1605 | 1.7 |
| 17 | 1.49 | 18.7 | 0.431 | 0.1684 | 2.3 |
| 18 | 1.53 | 18.7 | 0.398 | 0.1763 | 1.2 |
| 19 | 1.57 | 18.7 | 0.439 | 0.1747 | 1.6 |
| 20 | 1.61 | 18.6 | 0.405 | 0.1751 | 1.3 |
| 21 | 1.65 | 18.6 | 0.377 | 0.1807 | 1.2 |
| 22 | 1.69 | 18.6 | 0.398 | 0.1938 | 1.1 |
| 23 | 1.73 | 18.6 | 0.359 | 0.2175 | 0.8 |
| 24 | 1.78 | 18.6 | 0.344 | 0.2348 | 0.7 |
| 25 | 1.82 | 18.6 | 0.399 | 0.2580 | 0.9 |
| 26 | 1.87 | 18.6 | 0.329 | 0.2466 | 0.6 |
| 27 | 1.93 | 18.6 | 0.266 | 0.2704 | 0.3 |
| 28 | 1.96 | 18.6 | 0.226 | 0.2838 | 0.2 |
| 29 | 1.99 | 18.6 | 0.244 | 0.2971 | 0.3 |
| 30 | 2.04 | 18.6 | 0.262 | 0.3048 | 0.3 |
| 31 | 2.08 | 18.6 | 0.247 | 0.3318 | 0.2 |
| 32 | 2.13 | 18.6 | 0.197 | 0.3723 | 0.1 |
| 33 | 2.17 | 18.6 | 0.208 | 0.3741 | 0.1 |
| 34 | 2.23 | 18.6 | 0.206 | 0.3867 | 0.1 |
| 35 | 2.29 | 18.5 | 0.237 | 0.3859 | 0.2 |
| 36 | 2.33 | 18.5 | 0.231 | 0.3784 | 0.2 |
| 37 | 2.39 | 18.5 | 0.233 | 0.4170 | 0.2 |
| 38 | 2.44 | 18.5 | 0.261 | 0.4448 | 0.2 |
| 39 | 2.52 | 18.5 | 0.138 | 0.4391 | 0.1 |
| 40 | 2.62 | 18.5 | 0.215 | 0.5088 | 0.1 |
| 41 | 3.17 | 18.4 | 0.171 | 0.4150 | 0.1 |
| 42 | 3.24 | 18.3 | 0.120 | 0.4133 | 0.0 |
| 43 | 3.56 | 18.3 | 0.111 | 0.3082 | 0.0 |
| 44 | 3.60 | 18.2 | 0.183 | 0.3239 | 0.1 |
| 45 | 3.71 | 18.2 | 0.202 | 0.3006 | 0.2 |
| 46 | 3.91 | 18.2 | 0.174 | 0.2495 | 0.1 |
| 47 | 3.96 | 18.1 | 0.147 | 0.2200 | 0.1 |
| 48 | 4.01 | 18.1 | 0.173 | 0.2254 | 0.2 |
| 49 | 4.05 | 18.1 | 0.156 | 0.2416 | 0.1 |
| 50 | 4.07 | 18.1 | 0.132 | 0.2599 | 0.1 |
| 51 | 4.11 | 18.1 | 0.142 | 0.2822 | 0.1 |
| 52 | 4.14 | 18.1 | 0.171 | 0.3275 | 0.1 |
| 53 | 4.16 | 18.1 | 0.149 | 0.3083 | 0.1 |
| 54 | 4.19 | 18.1 | 0.146 | 0.3050 | 0.1 |
| 55 | 4.22 | 18.1 | 0.132 | 0.3199 | 0.1 |
| 56 | 4.25 | 18.0 | 0.142 | 0.3036 | 0.1 |
| 57 | 4.28 | 18.0 | 0.152 | 0.3008 | 0.1 |
| 58 | 4.33 | 18.0 | 0.170 | 0.2746 | 0.1 |
| 59 | 4.37 | 18.0 | 0.159 | 0.3037 | 0.1 |
| 60 | 4.40 | 18.0 | 0.166 | 0.3141 | 0.1 |
| 61 | 4.44 | 18.0 | 0.158 | 0.2966 | 0.1 |
| 62 | 4.48 | 18.0 | 0.157 | 0.2905 | 0.1 |
| 63 | 4.52 | 18.0 | 0.162 | 0.2837 | 0.1 |
| 64 | 4.55 | 17.9 | 0.168 | 0.2734 | 0.1 |
| 65 | 4.64 | 17.9 | 0.173 | 0.3139 | 0.1 |
| 66 | 4.85 | 17.8 | 0.446 | 0.3540 | 0.8 |
| 67 | 5.18 | 17.7 | 0.302 | 0.2723 | 0.8 |
| 68 | 5.39 | 17.6 | 0.548 | 0.2473 | 1.4 |
| 69 | 5.89 | 17.4 | 0.134 | 0.2785 | 0.1 |
| 70 | 6.05 | 17.4 | 0.267 | 0.2371 | 0.4 |
| 71 | 6.94 | 16.9 | 0.766 | 0.2139 | 3.1 |
| 72 | 7.38 | 16.7 | 0.191 | 0.0863 | 0.5 |
| 73 | 7.42 | 16.7 | 0.246 | 0.0795 | 0.8 |
| 74 | 7.46 | 16.7 | 0.221 | 0.0804 | 0.7 |
| 75 | 7.50 | 16.7 | 0.254 | 0.0818 | 0.9 |
| 76 | 7.54 | 16.6 | 0.263 | 0.0874 | 0.9 |
| 77 | 7.59 | 16.6 | 0.310 | 0.0941 | 1.2 |
| 78 | 7.63 | 16.6 | 0.329 | 0.0925 | 1.3 |
| 79 | 7.69 | 16.6 | 0.333 | 0.0921 | 1.3 |
| 80 | 7.75 | 16.5 | 0.313 | 0.1035 | 1.0 |
| 81 | 7.80 | 16.5 | 0.346 | 0.1016 | 1.3 |
| 82 | 7.87 | 16.5 | 0.335 | 0.1076 | 1.3 |
| 83 | 7.94 | 16.4 | 0.322 | 0.1055 | 1.1 |
| 84 | 8.01 | 16.4 | 0.265 | 0.1076 | 0.9 |
| 85 | 8.05 | 16.4 | 0.279 | 0.1066 | 1.1 |
| 86 | 8.09 | 16.3 | 0.212 | 0.1082 | 0.5 |
| 87 | 8.12 | 16.3 | 0.173 | 0.0967 | 0.3 |
| 88 | 8.15 | 16.3 | 0.173 | 0.1002 | 0.4 |
| 89 | 8.18 | 16.3 | 0.186 | 0.1071 | 0.3 |
| 90 | 8.26 | 16.2 | 0.314 | 0.1895 | 0.6 |
| 91 | 9.28 | 15.7 | 0.070 | 0.1685 | 0.0 |
| 92 | 9.30 | 15.6 | 0.105 | 0.1647 | 0.1 |
| 93 | 9.32 | 15.6 | 0.116 | 0.1452 | 0.1 |
| 94 | 9.34 | 15.6 | 0.122 | 0.1554 | 0.1 |
| 95 | 9.36 | 15.6 | 0.118 | 0.1388 | 0.1 |
| 96 | 9.37 | 15.6 | 0.114 | 0.1313 | 0.1 |
| 97 | 9.39 | 15.6 | 0.127 | 0.1291 | 0.1 |
| 98 | 9.41 | 15.6 | 0.106 | 0.1339 | 0.1 |
| 99 | 9.43 | 15.6 | 0.112 | 0.1277 | 0.1 |
| 100 | 9.45 | 15.6 | 0.112 | 0.1249 | 0.1 |
| 101 | 9.46 | 15.5 | 0.084 | 0.1190 | 0.1 |
| 102 | 9.49 | 15.5 | 0.081 | 0.1350 | 0.1 |
| 103 | 9.50 | 15.5 | 0.078 | 0.1325 | 0.1 |
| 104 | 9.53 | 15.5 | 0.086 | 0.1384 | 0.1 |
| 105 | 9.55 | 15.5 | 0.094 | 0.1550 | 0.1 |
| 106 | 9.58 | 15.5 | 0.114 | 0.1522 | 0.1 |
| 107 | 9.61 | 15.5 | 0.119 | 0.1418 | 0.1 |
| 108 | 9.66 | 15.4 | 0.123 | 0.1301 | 0.1 |
| 109 | 9.88 | 15.3 | 0.485 | 0.1832 | 1.3 |
| 110 | 10.43 | 14.9 | 0.379 | 0.3098 | 0.4 |
| 111 | 11.23 | 14.4 | 0.601 | 0.2934 | 1.3 |
| 112 | 11.83 | 14.0 | 0.293 | 0.4024 | 0.3 |
| 113 | 14.33 | 12.3 | 0.901 | 0.2916 | 2.2 |
| 114 | 14.94 | 11.9 | 0.359 | 0.2925 | 0.3 |
| 115 | 15.24 | 11.7 | 0.466 | 0.3062 | 1.0 |
| 116 | 15.76 | 11.3 | 0.464 | 0.2340 | 0.6 |
| 117 | 19.30 | 8.9 | 0.089 | 0.1195 | 0.0 |
| 118 | 19.35 | 8.9 | 0.102 | 0.1181 | 0.0 |
| 119 | 19.43 | 8.9 | 0.122 | 0.1051 | 0.1 |
| 120 | 19.46 | 8.8 | 0.127 | 0.1126 | 0.1 |
| 121 | 19.50 | 8.8 | 0.118 | 0.1199 | 0.1 |
| 122 | 19.52 | 8.8 | 0.131 | 0.1174 | 0.1 |
| 123 | 19.56 | 8.8 | 0.135 | 0.1114 | 0.1 |
| 124 | 19.59 | 8.8 | 0.165 | 0.1058 | 0.2 |
| 125 | 19.63 | 8.7 | 0.197 | 0.0934 | 0.3 |
| 126 | 19.66 | 8.7 | 0.238 | 0.0914 | 0.4 |
| 127 | 19.71 | 8.7 | 0.246 | 0.0822 | 0.4 |
| 128 | 19.78 | 8.6 | 0.252 | 0.0760 | 0.5 |
| 129 | 19.94 | 8.5 | 0.352 | 0.0593 | 1.2 |
| 130 | 20.00 | 8.5 | 0.386 | 0.0630 | 1.4 |
| 131 | 20.53 | 8.2 | 0.238 | 0.1086 | 0.3 |
| 132 | 20.78 | 8.0 | 0.239 | 0.0477 | 0.6 |
| 133 | 21.27 | 7.7 | 0.325 | 0.1236 | 0.5 |
| 134 | 21.37 | 7.7 | 0.325 | 0.1181 | 0.5 |
| 135 | 21.43 | 7.6 | 0.364 | 0.1176 | 0.6 |
| 136 | 21.50 | 7.6 | 0.427 | 0.1241 | 0.8 |
| 137 | 21.56 | 7.6 | 0.465 | 0.1194 | 0.9 |
| 138 | 21.64 | 7.5 | 0.520 | 0.1173 | 1.1 |
| 139 | 21.72 | 7.5 | 0.541 | 0.1154 | 1.3 |
| 140 | 21.82 | 7.4 | 0.651 | 0.1101 | 2.0 |
| 141 | 21.92 | 7.3 | 0.724 | 0.1019 | 2.5 |
| 142 | 22.02 | 7.3 | 0.808 | 0.0974 | 3.1 |
| 143 | 22.19 | 7.2 | 0.718 | 0.0726 | 3.2 |
| 144 | 22.34 | 7.1 | 0.498 | 0.0463 | 4.8 |
| 145 | 22.41 | 7.1 | 0.118 | 0.0251 | 0.3 |
| 146 | 22.43 | 7.1 | 0.076 | 0.0164 | 0.2 |
| 147 | 22.45 | 7.1 | 0.083 | 0.0185 | 0.2 |
| 148 | 22.46 | 7.0 | 0.076 | 0.0209 | 0.1 |
| 149 | 22.48 | 7.0 | 0.183 | 0.0252 | 0.7 |
| 150 | 22.58 | 7.0 | 0.639 | 0.0470 | 4.5 |
| 151 | 22.85 | 6.8 | 1.016 | 0.0960 | 5.5 |
| 152 | 23.07 | 6.7 | 0.865 | 0.1299 | 2.6 |
| 153 | 23.23 | 6.6 | 0.953 | 0.2124 | 3.2 |
| 154 | 23.41 | 6.5 | 0.962 | 0.3653 | 1.5 |
| 155 | 23.56 | 6.4 | 0.838 | 0.5602 | 0.6 |
| 156 | 23.71 | 6.4 | 0.854 | 0.7720 | 0.5 |

The heat capacity comes to 2.31 MJ/(m³ K), and the last column to 0.334 W/(m K). The mean mode moves at 0.34 km/s and has a width of 0.21 THz, against a mean spacing between branches of 24.11/156 = 0.15 THz. Weighted by the particle conductivity, the median speed is 1.96 km/s, the median lifetime 1.4 ps and the median mean free path 2.9 nm.

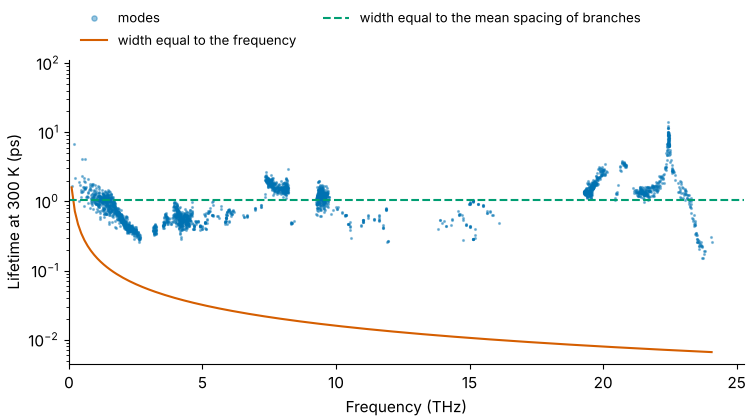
The lifetimes at 300 K of 2,500 modes of F1, picked at random from the mesh's distinct wave vectors. Modes below the dashed line overlap their neighbours, as do some above it where branches crowd. Below the solid line a mode would hardly oscillate, and none of those drawn lies there.

#### The conductivity

Conductivities are in W/(m K). x, y and z are the Cartesian axes in which the conventional cell's unit vectors are a = (1.000, 0.000, 0.000), b = (−0.153, 0.988, 0.000), c = (−0.113, −0.022, 0.993).

| T (K) | xx | yy | zz | yz | xz | xy | Mean as particles | Mean between branches | Mean in total | Width ÷ frequency, capped at 100%, mean by heat capacity |
| --- | --- | --- | --- | --- | --- | --- | --- | --- | --- | --- |
| 50 | 2.139 | 2.313 | 1.030 | 0.032 | 0.017 | −0.066 | 1.671 | 0.157 | 1.828 | 1.9% |
| 100 | 1.257 | 1.243 | 0.669 | 0.016 | 0.028 | −0.031 | 0.818 | 0.239 | 1.056 | 3.3% |
| 150 | 1.013 | 0.943 | 0.583 | 0.013 | 0.028 | −0.021 | 0.565 | 0.282 | 0.846 | 4.3% |
| 200 | 0.907 | 0.813 | 0.559 | 0.013 | 0.027 | −0.017 | 0.447 | 0.313 | 0.760 | 5.2% |
| 300 | 0.817 | 0.707 | 0.560 | 0.013 | 0.024 | −0.012 | 0.334 | 0.361 | 0.695 | 6.9% |
| 400 | 0.773 | 0.663 | 0.568 | 0.013 | 0.021 | −0.009 | 0.272 | 0.397 | 0.668 | 8.6% |
| 500 | 0.745 | 0.640 | 0.575 | 0.013 | 0.020 | −0.006 | 0.229 | 0.425 | 0.653 | 10.4% |
| 600 | 0.727 | 0.628 | 0.581 | 0.012 | 0.018 | −0.005 | 0.197 | 0.449 | 0.646 | 12.2% |
| 750 | 0.714 | 0.623 | 0.593 | 0.012 | 0.017 | −0.003 | 0.162 | 0.481 | 0.643 | 14.9% |
| 900 | 0.711 | 0.627 | 0.607 | 0.011 | 0.015 | −0.001 | 0.138 | 0.510 | 0.648 | 17.6% |

At 300 K the principal values are 0.557, 0.708 and 0.820, and the terms between branches give 52% of the mean. From 300 to 600 K the mean goes as T to the power −0.11, where particles with a classical heat capacity would give −1. The value at 50 K hangs on few modes, and is the least sure.

With the heat capacity C, the mean conductivity gives the diffusivity κ/C, which sets how fast a change of temperature spreads, and the effusivity √(κC), which sets how much heat a surface takes up.

| T (K) | κ (W/(m K)) | C (MJ/(m³ K)) | Diffusivity (mm²/s) | Effusivity (W √s/(m² K)) |
| --- | --- | --- | --- | --- |
| 100 | 1.06 | 1.33 | 0.793 | 1190 |
| 300 | 0.695 | 2.31 | 0.301 | 1270 |
| 600 | 0.646 | 2.72 | 0.237 | 1320 |

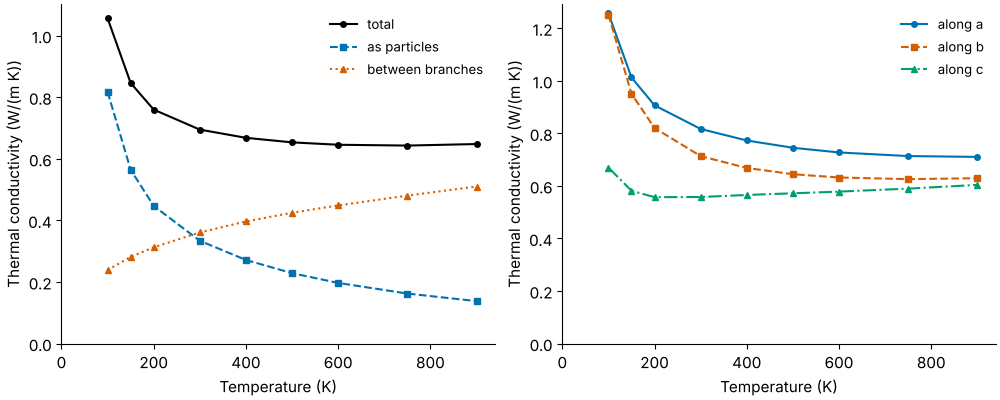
The lattice's thermal conductivity of F1, from the first run (on a mesh, with Lorentzian lines), as the mean over directions with its two parts (left), and in total along the conventional cell's axes (right).

#### Which phonons carry it

| Frequency (THz) | Particle conductivity at 300 K (mW/(m K)) |
| --- | --- |
| 0.00 to 1.20 | 224.6 |
| 1.20 to 2.41 | 27.7 |
| 2.41 to 3.61 | 0.6 |
| 3.61 to 4.81 | 3.0 |
| 4.81 to 6.02 | 2.6 |
| 6.02 to 7.22 | 3.3 |
| 7.22 to 8.42 | 16.3 |
| 8.42 to 9.63 | 1.4 |
| 9.63 to 10.83 | 1.9 |
| 10.83 to 12.03 | 1.6 |
| 12.03 to 13.24 | 0.0 |
| 13.24 to 14.44 | 1.8 |
| 14.44 to 15.64 | 1.8 |
| 15.64 to 16.85 | 0.6 |
| 16.85 to 18.05 | 0.0 |
| 18.05 to 19.25 | 0.0 |
| 19.25 to 20.46 | 4.8 |
| 20.46 to 21.66 | 5.2 |
| 21.66 to 22.86 | 27.2 |
| 22.86 to 24.07 | 9.6 |

| Mean free path up to (nm) | Share of the particle conductivity |
| --- | --- |
| 0.12 | 0.8% |
| 0.24 | 2.8% |
| 0.48 | 7.8% |
| 0.96 | 22.1% |
| 1.9 | 39.4% |
| 3.9 | 54.8% |
| 7.7 | 72.3% |
| 15 | 89.1% |
| 31 | 94.1% |

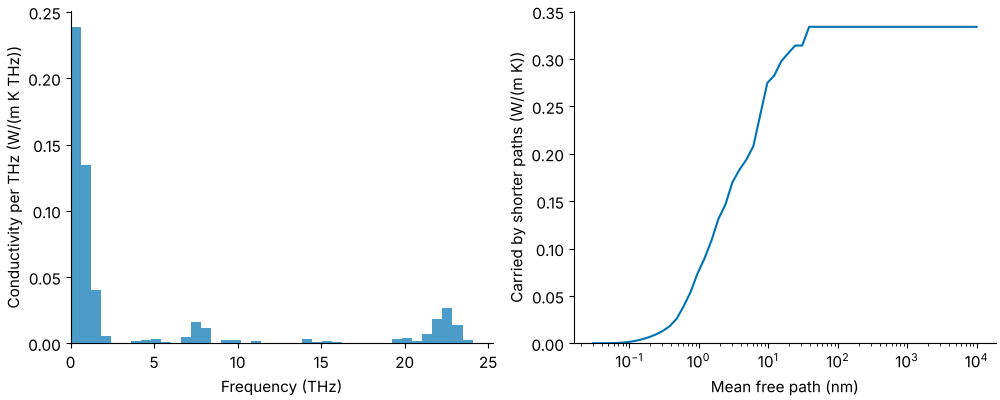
Which phonons of F1 carry the particle part of the conductivity at 300 K, by frequency (left) and accumulated over mean free path (right). Half of it comes from under 0.7 THz, and half from paths shorter than 2.9 nm.

Walls a distance L apart add a rate of about v/L to each mode. This is the mean conductivity with them, taking the terms between branches as unchanged, beside that of an isotopically pure crystal.

| T (K) | Large crystal | L = 10 nm | L = 30 nm | L = 100 nm | L = 1,000 nm | No isotopes |
| --- | --- | --- | --- | --- | --- | --- |
| 100 | 1.06 | 0.612 | 0.778 | 0.924 | 1.04 | 1.06 |
| 300 | 0.695 | 0.597 | 0.646 | 0.676 | 0.693 | 0.702 |
| 600 | 0.646 | 0.610 | 0.630 | 0.640 | 0.645 | 0.650 |

#### Convergence

At 300 K, as means over directions in W/(m K):

| Run | Wave vectors | Range of the constants (Å) | As particles | Between branches | Total |
| --- | --- | --- | --- | --- | --- |
| Main | 96 | 5.18 | 0.334 | 0.361 | 0.695 |
| Coarser mesh | 30 | 5.18 | 0.234 | 0.348 | 0.582 |
| Coarser mesh and shorter range | 30 | 4.25 | 0.175 | 0.347 | 0.522 |

The runs' differences give an error bar on the mean at 300 K. Where the finer mesh gives more, what a mesh misses is taken to go as its spacing.

| Source | Arithmetic | Change (W/(m K)) |
| --- | --- | --- |
| Mesh, carried on to an endless one | (0.695 − 0.582)/(∛(96/30) − 1) | 0.239 |
| Range of the constants | 0.522 − 0.582 | −0.060 |

The root of the sum of their squares is 0.246 W/(m K).

A finite mesh misses the longest sound waves, and relaxation times treat collisions that keep the crystal momentum as if they resisted the flow. Both tend to make the value too low, and leaving out four-phonon scattering and defects makes it too high.

### The polymorph's values

At 300 K the mean is 0.69 ± 0.25 W/(m K). That bar is the mean's alone, and covers the mesh and the range of the third-order constants, but those constants weren't tested against DFT for F1. It doesn't cover the harmonic supercell's size, four-phonon scattering, the shift of frequencies with temperature or defects, which may matter more.

At 300 K F1 conducts 0.817, 0.713 and 0.558 W/(m K) along its conventional axes a, b and c. Half of its particle part comes from mean free paths under 2.9 nm, and grains of 30 nm would bring the mean down to 0.646 W/(m K).

The formula for the coherence counts beating within one layer, chain or molecular unit as flow, even where no force joins that unit to the next. So it can overstate the conductivity across weak bonds, and with it the mean, which the bar doesn't cover. In F1 a coarser mesh changes the value at 300 K by −16%, so it isn't converged to better than that. With the force constants interpolated between the supercell's own wave vectors, F1 has imaginary modes down to 0.75i THz, which are left out of any sum that meets them. At q = (−1/17, −7/17, −2/17) in the conventional cell's reciprocal axes, interpolation gives 0.75i THz, and a supercell that holds that wave vector gives 0.37 THz. So that mode is an artefact of the interpolation. False softness tends to overstate the atoms' thermal motion, and makes other values that hang on the lowest modes less sure. In F1 47% of the rms force at 300 K isn't harmonic, so its values at that temperature and above are rough. No separate long-range electric term is added to the phonons, so the splitting of longitudinal from transverse optical modes is missing at Γ and rough near it. The values are for a perfect crystal, and assume that the phase survives at each temperature.

The terms between branches here have Lorentzian lines, which overstate the pairs of modes that lie far apart in frequency. A rough test took the modes as damped oscillators instead, with 16 wave vectors, a small supercell and the widths found before. At 300 K it lowers the mean conductivity of F1 by 11%, or 14% in the worst direction. So the values with Lorentzians are probably too high by about that much, which their bars don't cover.

## Inelastic neutron scattering of polymorph F1

The phonons here are calculated in the learned interatomic potential that was used for the structure search.

A neutron that creates a phonon loses that phonon's energy, so the scattering at each momentum transfer Q maps the spectrum. For one mode of angular frequency ω and eigenvector e, the strength is |Σ b·exp(−Q·U·Q/2)·(Q·e)/√m|²·(n + 1)·ħ/(2ω). Σ runs over the primitive cell's N atoms, b is the natural element's coherent scattering length in pymatgen's table, U the atom's mean square displacement, m its mass and n the mode's occupation. The dynamical matrix is taken at Q with the atoms' positions in its phases, so e already holds the phase factor through which the atoms interfere. S(Q, E) is the sum of the strengths in an energy bin, averaged over the directions of Q, and divided by N and by the bin's width. Modes under 0.1 THz are left out.

Polymorph F1's values are those of ordering F1-1 (P1, 52 atoms) alone. It stands for 100% of the weight at 300 K, which is its own and that of any other orderings that weren't calculated and are assigned to it. It is periodic, so disorder among the sites isn't included.

### Polymorph F1

The phonons are the learned potential's, from a supercell of 3224 atoms. In each of 40 shells of Q, 0.25 1/Å thick, 100 vectors were drawn at random. The table gives S(Q, E) in thousandths of fm² per meV and atom, averaged over ranges of Q in 1/Å. Empty rows are skipped. Below the optical modes the scattering comes from few of the vectors, and is the least sure. Warming fills the low modes, but its thermal factor also weakens every one-phonon line, so the warm spectrum can lie under the cold one at high energies.

| Energy (meV) | 20 K, Q 0 to 2 | 20 K, Q 2 to 4 | 20 K, Q 4 to 6 | 20 K, Q 6 to 8 | 20 K, Q 8 to 10 | 300 K, Q 2 to 10 |
| --- | --- | --- | --- | --- | --- | --- |
| 0.0 to 2.6 | 4.1 | 38.2 | 179.6 | 280.9 | 261.6 | 460.0 |
| 2.6 to 5.2 | 11.2 | 124.4 | 309.1 | 508.8 | 698.8 | 543.0 |
| 5.2 to 7.8 | 14.4 | 145.0 | 339.1 | 524.9 | 700.4 | 367.6 |
| 7.8 to 10.4 | 6.2 | 112.0 | 249.9 | 380.5 | 499.6 | 185.5 |
| 10.4 to 13.0 | 0.6 | 11.8 | 28.0 | 48.7 | 61.9 | 19.7 |
| 13.0 to 15.6 | 2.3 | 23.3 | 57.0 | 98.0 | 120.9 | 42.0 |
| 15.6 to 18.1 | 5.7 | 58.9 | 141.1 | 241.8 | 291.2 | 66.0 |
| 18.1 to 20.7 | 3.7 | 24.9 | 64.2 | 108.6 | 136.8 | 30.1 |
| 20.7 to 23.3 | 0.7 | 5.7 | 13.2 | 20.7 | 30.4 | 8.9 |
| 23.3 to 25.9 | 0.9 | 6.1 | 13.8 | 23.2 | 30.0 | 7.7 |
| 25.9 to 28.5 | 0.2 | 1.2 | 2.8 | 5.1 | 7.6 | 1.9 |
| 28.5 to 31.1 | 1.3 | 9.0 | 22.1 | 38.8 | 48.6 | 8.6 |
| 31.1 to 33.7 | 3.7 | 23.9 | 56.9 | 95.2 | 117.5 | 19.8 |
| 33.7 to 36.3 | 0.9 | 4.3 | 11.2 | 19.4 | 25.2 | 4.2 |
| 36.3 to 38.9 | 2.8 | 11.9 | 28.8 | 48.7 | 62.2 | 8.1 |
| 38.9 to 41.5 | 6.4 | 20.7 | 52.3 | 88.4 | 115.7 | 15.2 |
| 41.5 to 44.1 | 0.2 | 2.2 | 5.2 | 9.1 | 13.1 | 3.3 |
| 44.1 to 46.7 | 0.2 | 1.0 | 2.6 | 4.2 | 6.4 | 1.5 |
| 46.7 to 49.3 | 0.3 | 1.8 | 4.1 | 7.3 | 11.5 | 2.5 |
| 49.3 to 51.8 | 0.1 | 0.6 | 1.2 | 2.4 | 3.8 | 0.8 |
| 57.0 to 59.6 | 0.1 | 0.5 | 1.5 | 2.8 | 4.1 | 0.9 |
| 59.6 to 62.2 | 0.3 | 1.5 | 4.6 | 7.3 | 10.0 | 2.5 |
| 62.2 to 64.8 | 0.3 | 1.4 | 3.8 | 7.0 | 10.1 | 2.3 |
| 64.8 to 67.4 | 0.2 | 0.7 | 2.1 | 3.5 | 4.9 | 1.1 |
| 77.8 to 80.4 | 0.2 | 2.7 | 6.6 | 10.8 | 15.3 | 2.0 |
| 80.4 to 83.0 | 0.8 | 11.0 | 25.8 | 41.3 | 57.3 | 7.9 |
| 83.0 to 85.5 | 0.3 | 1.2 | 2.8 | 4.7 | 7.1 | 1.1 |
| 85.5 to 88.1 | 0.3 | 1.3 | 3.8 | 5.9 | 9.1 | 1.3 |
| 88.1 to 90.7 | 1.0 | 5.5 | 13.2 | 22.6 | 33.0 | 4.1 |
| 90.7 to 93.3 | 2.1 | 6.0 | 15.9 | 27.6 | 39.4 | 4.8 |
| 93.3 to 95.9 | 0.4 | 2.1 | 5.0 | 7.3 | 11.3 | 1.4 |
| 95.9 to 98.5 | 0.5 | 2.2 | 5.7 | 8.6 | 12.7 | 1.6 |
| 98.5 to 101.1 | 0.0 | 0.1 | 0.6 | 0.9 | 1.0 | 0.1 |

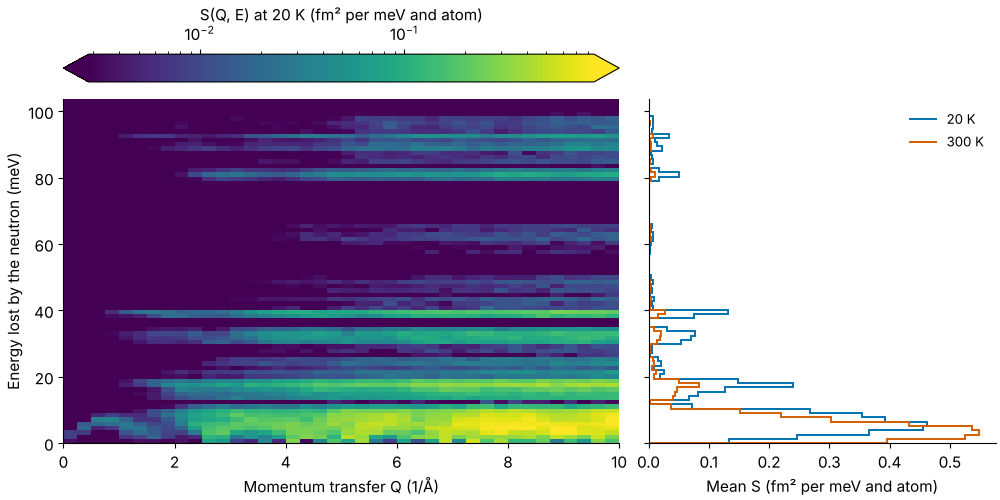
The coherent one-phonon scattering by a powder of F1 at 20 K (left, on a logarithmic scale), and its mean over Q from 2 to 10 1/Å at two temperatures (right). The speckle comes from sampling 100 vectors in each shell of Q.

These are the peaks of the mean spectrum at 20 K. A peak is a bin, 1.30 meV wide, that stands over three combined standard errors above the dip between it and any higher one. The search starts after the first bin that lies wholly above 0.1 THz, and at most the ten highest are listed.

| Energy (meV) | THz | S (fm² per meV and atom) | Standard error of S over ten batches of directions |
| --- | --- | --- | --- |
| 5.8 | 1.41 | 0.4621 | ±0.0093 |
| 17.5 | 4.23 | 0.2389 | ±0.0034 |
| 21.4 | 5.17 | 0.0252 | ±0.0006 |
| 24.0 | 5.80 | 0.0202 | ±0.0005 |
| 33.1 | 7.99 | 0.0770 | ±0.0022 |
| 39.5 | 9.56 | 0.1318 | ±0.0018 |
| 43.4 | 10.50 | 0.0090 | ±0.0003 |
| 81.0 | 19.59 | 0.0502 | ±0.0003 |
| 88.8 | 21.47 | 0.0222 | ±0.0003 |
| 92.7 | 22.41 | 0.0344 | ±0.0005 |

### Limits

As a test, six supercells were drawn from the harmonic phonons' own distribution of displacements, with zero-point motion. This is the rms force that the harmonic constants miss in them, as a share of the whole, at the first of 100, 300 and 600 K where it passes 40%. The test's supercell is smaller than the phonons', and has harmonic constants of its own. A large share need not shift an element's mean frequency much.

| T (K) | All atoms of F1 | F | Mo | Hf |
| --- | --- | --- | --- | --- |
| 300 | 47% | 53% | 35% | 35% |

The bars cover the sampling alone. Incoherent scattering, absorption, scattering by several phonons and the modes' widths are left out, as is which Q and E an instrument can reach. With the force constants interpolated between the supercell's own wave vectors, F1 has imaginary modes down to 0.75i THz, which are left out of any sum that meets them. At q = (−1/17, −7/17, −2/17) in the conventional cell's reciprocal axes, interpolation gives 0.75i THz, and a supercell that holds that wave vector gives 0.37 THz. So that mode is an artefact of the interpolation. False softness tends to overstate the atoms' thermal motion, and makes other values that hang on the lowest modes less sure. In F1 47% of the rms force at 300 K isn't harmonic, so its values at that temperature and above are rough. No separate long-range electric term is added to the phonons, so the splitting of longitudinal from transverse optical modes is missing at Γ and rough near it.

## Powder patterns and thermal motion of polymorph F1

DFT here is VASP in r²SCAN+rVV10.

The phonons here are calculated in the learned interatomic potential that was used for the structure search.

A powder pattern is how a laboratory would recognise the phase. The lines' places follow from the cell by Bragg's law, λ = 2d sin θ, and their strengths from the structure factor F = Σ f·exp(−2π² g·U·g)·exp(2πi g·r), summed over the atoms. Here g is the reciprocal vector of length 1/d, r an atom's place, U its tensor of mean square displacements, and f its scattering strength. For X-rays f starts at the atomic number and falls with sin θ/λ, and for neutrons it's a fixed length, which doesn't grow with the atomic number. Both come from standard tables for neutral, natural atoms. The wavelength is set to λ = 1.5406 Å (copper Kα₁) throughout.

Polymorph F1's values are those of ordering F1-1 (P1, 52 atoms) alone. It stands for 100% of the weight at 300 K, which is its own and that of any other orderings that weren't calculated and are assigned to it. It is periodic, so disorder among the sites isn't included.

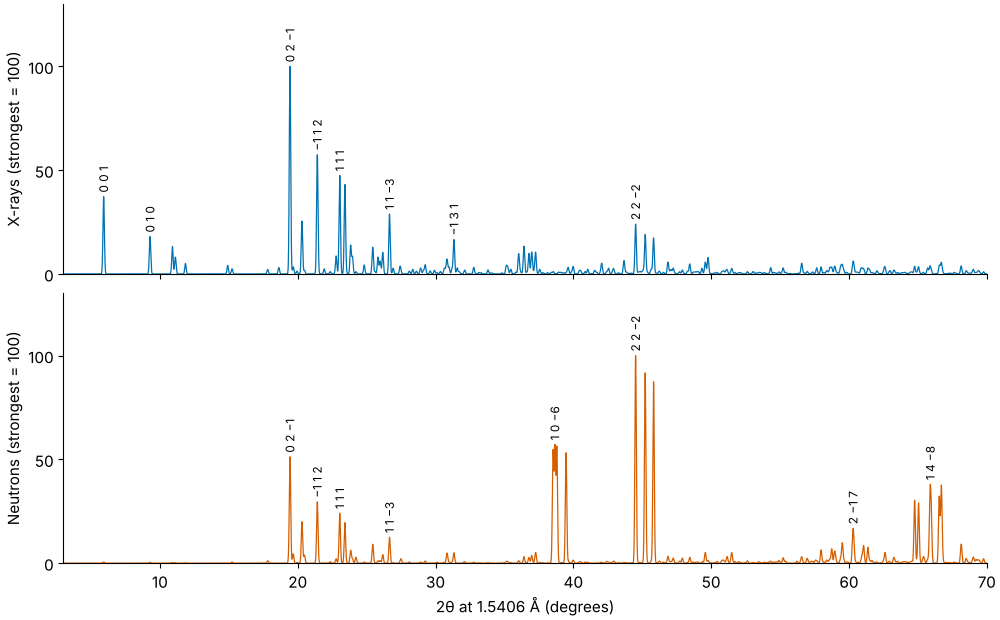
The calculated powder pattern of F1, for X-rays (top) and neutrons (bottom). Lines are given a full width of 0.12°, and some strong peaks are labelled, in the conventional cell of F1, by the reflection that adds the most at their top.

### Polymorph F1

DFT's static cell, in P1, has a = 4.998, b = 9.639 and c = 15.016 Å, with α = 90.2°, β = 96.4° and γ = 99.0°. No thermal expansion could be calculated for it, so that cell is used, and a warm sample's lines would shift.

#### Thermal motion

An atom of mass m has U = Σ E·e·e*/(m·ω²), averaged over the mesh's wave vectors and summed over the branches, where E is a mode's energy with its zero-point part and e the atom's part of its eigenvector. These come from the learned potential's harmonic phonons, on a mesh of 12×6×4. A finite mesh misses a little of the longest waves' motion. At 300 K the distinct sites have the following, in Å², with B = 8π²U for the mean.

| Element and Wyckoff letter | x | y | z | Least U | Middle | Greatest | Mean U | B |
| --- | --- | --- | --- | --- | --- | --- | --- | --- |
| F a | 0.1405 | 0.6754 | 0.1139 | 0.0309 | 0.0495 | 0.0629 | 0.0478 | 3.77 |
| F a | 0.9823 | 0.5072 | 0.2386 | 0.0287 | 0.0466 | 0.0725 | 0.0493 | 3.89 |
| F a | 0.5325 | 0.5580 | 0.3454 | 0.0339 | 0.0570 | 0.0753 | 0.0554 | 4.37 |
| F a | 0.7737 | 0.8097 | 0.3867 | 0.0312 | 0.0533 | 0.0645 | 0.0497 | 3.92 |
| F a | 0.1249 | 0.6001 | 0.4290 | 0.0312 | 0.0578 | 0.0696 | 0.0529 | 4.17 |
| F a | 0.3657 | 0.8546 | 0.4695 | 0.0345 | 0.0534 | 0.0770 | 0.0550 | 4.34 |
| F a | 0.6483 | 0.6378 | 0.0328 | 0.0290 | 0.0464 | 0.0693 | 0.0482 | 3.81 |
| F a | 0.4885 | 0.4719 | 0.1582 | 0.0298 | 0.0586 | 0.0723 | 0.0536 | 4.23 |
| F a | 0.7611 | 0.7336 | 0.6956 | 0.0298 | 0.0502 | 0.0574 | 0.0458 | 3.62 |
| F a | 0.5846 | 0.0617 | 0.3456 | 0.0298 | 0.0499 | 0.0535 | 0.0444 | 3.51 |
| F a | 0.4085 | 0.9435 | 0.6539 | 0.0297 | 0.0498 | 0.0535 | 0.0443 | 3.50 |
| F a | 0.2319 | 0.2725 | 0.3047 | 0.0299 | 0.0503 | 0.0574 | 0.0458 | 3.62 |
| F a | 0.8246 | 0.3142 | 0.3839 | 0.0312 | 0.0549 | 0.0742 | 0.0534 | 4.22 |
| F a | 0.2575 | 0.7812 | 0.7811 | 0.0294 | 0.0438 | 0.0557 | 0.0430 | 3.39 |
| F a | 0.9211 | 0.9078 | 0.5745 | 0.0301 | 0.0559 | 0.0767 | 0.0542 | 4.28 |
| F a | 0.9963 | 0.0198 | 0.2585 | 0.0301 | 0.0485 | 0.0611 | 0.0466 | 3.68 |
| F a | 0.0821 | 0.0849 | 0.9431 | 0.0187 | 0.0233 | 0.0349 | 0.0256 | 2.02 |
| F a | 0.5403 | 0.0521 | 0.8279 | 0.0254 | 0.0430 | 0.0471 | 0.0385 | 3.04 |
| F a | 0.8083 | 0.8016 | 0.8765 | 0.0249 | 0.0437 | 0.0455 | 0.0380 | 3.00 |
| F a | 0.4551 | 0.9528 | 0.1722 | 0.0254 | 0.0430 | 0.0471 | 0.0385 | 3.04 |
| F a | 0.1866 | 0.2032 | 0.1236 | 0.0249 | 0.0438 | 0.0455 | 0.0381 | 3.01 |
| F a | 0.3777 | 0.8814 | 0.9837 | 0.0175 | 0.0235 | 0.0366 | 0.0259 | 2.04 |
| F a | 0.6181 | 0.1235 | 0.0164 | 0.0175 | 0.0235 | 0.0366 | 0.0259 | 2.04 |
| F a | 0.9136 | 0.9200 | 0.0569 | 0.0187 | 0.0233 | 0.0348 | 0.0256 | 2.02 |
| F a | 0.0126 | 0.4980 | 0.7613 | 0.0286 | 0.0466 | 0.0725 | 0.0492 | 3.89 |
| F a | 0.8671 | 0.4059 | 0.5712 | 0.0312 | 0.0578 | 0.0695 | 0.0528 | 4.17 |
| F a | 0.3783 | 0.3616 | 0.4882 | 0.0299 | 0.0478 | 0.0760 | 0.0512 | 4.05 |
| F a | 0.8539 | 0.3301 | 0.8861 | 0.0309 | 0.0495 | 0.0629 | 0.0478 | 3.77 |
| F a | 0.5066 | 0.5328 | 0.8417 | 0.0298 | 0.0586 | 0.0724 | 0.0536 | 4.23 |
| F a | 0.7119 | 0.2369 | 0.6955 | 0.0296 | 0.0564 | 0.0819 | 0.0560 | 4.42 |
| F a | 0.6275 | 0.1514 | 0.5302 | 0.0345 | 0.0535 | 0.0770 | 0.0550 | 4.34 |
| F a | 0.2520 | 0.2830 | 0.8006 | 0.0287 | 0.0557 | 0.0678 | 0.0507 | 4.00 |
| F a | 0.9984 | 0.9861 | 0.7415 | 0.0301 | 0.0485 | 0.0610 | 0.0465 | 3.67 |
| F a | 0.7364 | 0.2242 | 0.2186 | 0.0296 | 0.0439 | 0.0556 | 0.0430 | 3.40 |
| F a | 0.2799 | 0.7688 | 0.3044 | 0.0296 | 0.0564 | 0.0819 | 0.0560 | 4.42 |
| F a | 0.6144 | 0.6443 | 0.5116 | 0.0299 | 0.0478 | 0.0760 | 0.0513 | 4.05 |
| F a | 0.8882 | 0.4237 | 0.0722 | 0.0285 | 0.0588 | 0.0734 | 0.0535 | 4.23 |
| F a | 0.7420 | 0.7220 | 0.1992 | 0.0287 | 0.0557 | 0.0677 | 0.0507 | 4.00 |
| F a | 0.3462 | 0.3670 | 0.9671 | 0.0290 | 0.0464 | 0.0693 | 0.0482 | 3.81 |
| F a | 0.2184 | 0.1955 | 0.6128 | 0.0312 | 0.0533 | 0.0645 | 0.0497 | 3.92 |
| F a | 0.4585 | 0.4474 | 0.6545 | 0.0339 | 0.0569 | 0.0753 | 0.0553 | 4.37 |
| F a | 0.1077 | 0.5816 | 0.9277 | 0.0285 | 0.0588 | 0.0734 | 0.0535 | 4.23 |
| F a | 0.1671 | 0.6911 | 0.6159 | 0.0312 | 0.0548 | 0.0741 | 0.0534 | 4.21 |
| F a | 0.0715 | 0.0977 | 0.4255 | 0.0303 | 0.0559 | 0.0767 | 0.0543 | 4.29 |
| Mo a | 0.4473 | 0.7059 | 0.4074 | 0.0268 | 0.0310 | 0.0355 | 0.0311 | 2.46 |
| Mo a | 0.8143 | 0.5724 | 0.1359 | 0.0240 | 0.0290 | 0.0333 | 0.0288 | 2.27 |
| Mo a | 0.0843 | 0.8405 | 0.6768 | 0.0281 | 0.0294 | 0.0308 | 0.0295 | 2.33 |
| Mo a | 0.9090 | 0.1651 | 0.3231 | 0.0282 | 0.0295 | 0.0309 | 0.0295 | 2.33 |
| Mo a | 0.5449 | 0.2998 | 0.5925 | 0.0267 | 0.0310 | 0.0355 | 0.0311 | 2.45 |
| Mo a | 0.1805 | 0.4327 | 0.8640 | 0.0240 | 0.0291 | 0.0333 | 0.0288 | 2.27 |
| Hf a | 0.2855 | 0.0408 | 0.0745 | 0.0175 | 0.0244 | 0.0266 | 0.0228 | 1.80 |
| Hf a | 0.7102 | 0.9642 | 0.9256 | 0.0175 | 0.0244 | 0.0266 | 0.0228 | 1.80 |

| T (K) | Mean U of F | Mean U of Mo | Mean U of Hf |
| --- | --- | --- | --- |
| 0 | 0.0063 | 0.0023 | 0.0016 |
| 100 | 0.0172 | 0.0102 | 0.0078 |
| 200 | 0.0320 | 0.0200 | 0.0153 |
| 300 | 0.0472 | 0.0298 | 0.0228 |
| 400 | 0.0626 | 0.0396 | 0.0304 |
| 600 | 0.0934 | 0.0594 | 0.0455 |
| 900 | 0.1399 | 0.0890 | 0.0683 |

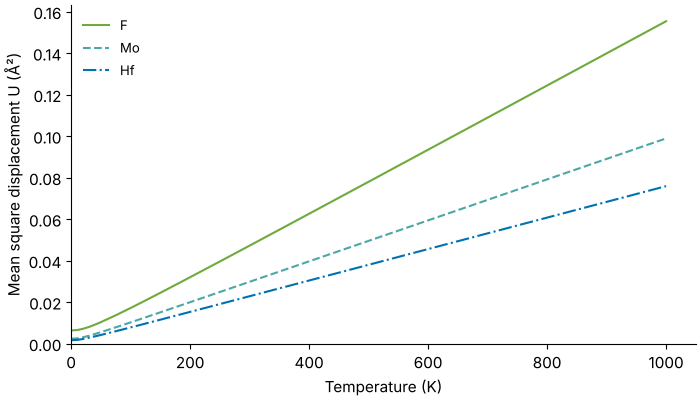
The harmonic mean square displacement along one direction in F1, averaged over directions and over each element's atoms. What remains at 0 K is zero-point motion.

#### The strongest X-ray line, worked through

For 0 2 −1, d = 4.5625 Å, so 2θ = 19.44° and sin θ/λ = 0.1096 per Å. Each element's sum is over its atoms in the calculated cell of 52, and holds their phases and thermal factors.

| Element | f (electrons) | Sum, real part | Imaginary part |
| --- | --- | --- | --- |
| F | 8.17 | 4.126 | 0.143 |
| Mo | 38.17 | 5.844 | 0.201 |
| Hf | 67.13 | 1.950 | 0.060 |

Adding f times each sum gives |F| = 387.9 electrons. The line's strength is |F|² times the number of equivalent reflections, 2, times the Lorentz and polarisation factor (1 + cos²2θ)/(sin²θ·cos θ) = 67.2. Neutrons have the same form without the factor 1 + cos²2θ.

#### Lines

From 2θ = 3.1° to 70°, 165 distinct reflections reach 1% of the strongest for X-rays or for neutrons. These are the 150 strongest. Reflections that overlap are listed apart.

| h k l | d (Å) | 2θ (°) | Equivalents | X-ray F (electrons) | X-ray strength (strongest = 100) | Neutron F (fm) | Neutron strength (strongest = 100) |
| --- | --- | --- | --- | --- | --- | --- | --- |
| 0 0 1 | 14.9186 | 5.92 | 2 | 71.0 | 37.2 | 2.5 | 0.5 |
| 0 1 0 | 9.5188 | 9.28 | 2 | 77.6 | 18.0 | 3.3 | 0.4 |
| 0 1 −1 | 8.1032 | 10.91 | 2 | 78.1 | 13.2 | 3.5 | 0.3 |
| 0 1 1 | 7.9481 | 11.12 | 2 | 62.5 | 8.1 | 3.1 | 0.2 |
| 0 0 2 | 7.4593 | 11.85 | 2 | 52.4 | 5.0 | 3.2 | 0.2 |
| 0 1 −2 | 5.9330 | 14.92 | 2 | 59.7 | 4.1 | 2.4 | 0.1 |
| 0 1 2 | 5.8115 | 15.23 | 2 | 47.7 | 2.5 | 6.3 | 0.5 |
| 0 0 3 | 4.9729 | 17.82 | 2 | 52.1 | 2.2 | 10.8 | 1.2 |
| 0 2 0 | 4.7594 | 18.63 | 2 | 65.3 | 3.1 | 2.4 | 0.1 |
| 0 2 −1 | 4.5625 | 19.44 | 2 | 387.9 | 100.0 | 77.6 | 51.1 |
| 1 0 1 | 4.5094 | 19.67 | 2 | 54.4 | 1.9 | 22.9 | 4.3 |
| 0 2 1 | 4.5065 | 19.68 | 2 | 48.8 | 1.5 | 4.0 | 0.1 |
| 0 1 −3 | 4.4467 | 19.95 | 2 | 45.9 | 1.3 | 6.4 | 0.3 |
| 0 1 3 | 4.3696 | 20.31 | 2 | 204.8 | 25.5 | 50.7 | 20.0 |
| 1 0 −2 | 4.3303 | 20.49 | 2 | 53.3 | 1.7 | 20.9 | 3.3 |
| −1 1 2 | 4.1448 | 21.42 | 2 | 325.0 | 57.4 | 64.8 | 29.5 |
| 0 2 −2 | 4.0516 | 21.92 | 2 | 69.1 | 2.5 | 3.7 | 0.1 |
| 1 0 2 | 3.8994 | 22.79 | 2 | 134.6 | 8.7 | 18.5 | 2.1 |
| 1 1 1 | 3.8555 | 23.05 | 2 | 318.9 | 47.5 | 62.8 | 24.0 |
| 1 −1 2 | 3.7947 | 23.42 | 2 | 309.0 | 43.1 | 57.4 | 19.5 |
| 0 0 4 | 3.7297 | 23.84 | 2 | 177.1 | 13.6 | 32.5 | 6.0 |
| 1 0 −3 | 3.7092 | 23.97 | 2 | 136.2 | 8.0 | 19.2 | 2.1 |
| −1 2 1 | 3.6713 | 24.22 | 2 | 51.1 | 1.1 | 22.5 | 2.8 |
| −1 1 3 | 3.5837 | 24.82 | 2 | 103.9 | 4.3 | 10.0 | 0.5 |
| 0 1 −4 | 3.4980 | 25.44 | 2 | 184.4 | 12.9 | 42.5 | 9.1 |
| 0 1 4 | 3.4477 | 25.82 | 2 | 105.1 | 4.1 | 11.3 | 0.6 |
| 1 1 2 | 3.4471 | 25.83 | 2 | 104.5 | 4.0 | 10.3 | 0.5 |
| −1 2 2 | 3.4267 | 25.98 | 2 | 129.8 | 6.1 | 15.9 | 1.2 |
| 0 2 3 | 3.4024 | 26.17 | 2 | 170.2 | 10.4 | 29.3 | 4.1 |
| 1 1 −3 | 3.3412 | 26.66 | 2 | 290.0 | 28.9 | 52.1 | 12.5 |
| 1 0 3 | 3.3088 | 26.92 | 2 | 91.0 | 2.8 | 7.0 | 0.2 |
| 1 −1 3 | 3.2492 | 27.43 | 2 | 104.1 | 3.5 | 10.4 | 0.5 |
| 1 −2 2 | 3.2411 | 27.50 | 2 | 47.8 | 0.7 | 21.2 | 1.9 |
| 1 0 −4 | 3.1462 | 28.34 | 2 | 86.6 | 2.3 | 5.0 | 0.1 |
| 0 3 −1 | 3.1171 | 28.61 | 2 | 67.0 | 1.3 | 2.4 | 0.0 |
| −1 2 3 | 3.0843 | 28.92 | 2 | 92.8 | 2.5 | 9.2 | 0.3 |
| −1 1 4 | 3.0642 | 29.12 | 2 | 74.9 | 1.6 | 2.8 | 0.0 |
| 1 2 1 | 3.0509 | 29.25 | 2 | 124.8 | 4.4 | 16.4 | 1.0 |
| 1 1 3 | 3.0146 | 29.61 | 2 | 72.0 | 1.4 | 0.9 | 0.0 |
| 0 0 5 | 2.9837 | 29.92 | 2 | 82.2 | 1.8 | 2.1 | 0.0 |
| 0 3 −2 | 2.9424 | 30.35 | 2 | 67.6 | 1.2 | 2.1 | 0.0 |
| 1 1 −4 | 2.9158 | 30.64 | 2 | 100.7 | 2.6 | 10.8 | 0.4 |
| 0 2 4 | 2.9057 | 30.75 | 2 | 85.1 | 1.8 | 4.8 | 0.1 |
| 0 3 2 | 2.8976 | 30.83 | 2 | 162.9 | 6.7 | 37.2 | 4.8 |
| 1 −2 3 | 2.8847 | 30.98 | 2 | 114.9 | 3.3 | 11.3 | 0.4 |
| 0 1 −5 | 2.8646 | 31.20 | 2 | 97.8 | 2.3 | 11.1 | 0.4 |
| −1 3 1 | 2.8523 | 31.34 | 2 | 260.4 | 16.5 | 38.3 | 5.0 |
| 1 2 2 | 2.8327 | 31.56 | 2 | 86.2 | 1.8 | 4.9 | 0.1 |
| 0 1 5 | 2.8300 | 31.59 | 2 | 73.3 | 1.3 | 4.1 | 0.1 |
| 1 −1 4 | 2.7844 | 32.12 | 2 | 86.3 | 1.7 | 12.4 | 0.5 |
| −1 2 4 | 2.7312 | 32.76 | 2 | 73.6 | 1.2 | 9.2 | 0.3 |
| −1 3 2 | 2.7299 | 32.78 | 2 | 95.1 | 2.0 | 8.7 | 0.2 |
| 0 3 3 | 2.6494 | 33.81 | 2 | 96.6 | 1.9 | 9.9 | 0.3 |
| 0 2 −5 | 2.5526 | 35.13 | 2 | 135.0 | 3.5 | 16.0 | 0.7 |
| 1 −2 4 | 2.5471 | 35.21 | 2 | 87.2 | 1.4 | 10.1 | 0.3 |
| −1 3 3 | 2.5446 | 35.24 | 2 | 82.3 | 1.3 | 13.5 | 0.5 |
| 1 2 −4 | 2.5295 | 35.46 | 2 | 110.2 | 2.3 | 9.9 | 0.3 |
| 1 3 0 | 2.4909 | 36.03 | 2 | 228.1 | 9.4 | 20.4 | 1.1 |
| 2 0 −1 | 2.4650 | 36.42 | 2 | 274.6 | 13.2 | 35.0 | 3.2 |
| 1 −3 3 | 2.4419 | 36.78 | 2 | 236.6 | 9.6 | 32.1 | 2.6 |
| 1 0 5 | 2.4293 | 36.97 | 2 | 229.2 | 8.9 | 36.9 | 3.4 |
| 1 3 1 | 2.4277 | 37.00 | 2 | 93.9 | 1.5 | 10.3 | 0.3 |
| 0 1 −6 | 2.4184 | 37.15 | 2 | 84.8 | 1.2 | 10.3 | 0.3 |
| −1 2 5 | 2.4113 | 37.26 | 2 | 233.0 | 9.1 | 42.2 | 4.4 |
| 0 3 4 | 2.3917 | 37.58 | 2 | 89.8 | 1.3 | 11.5 | 0.3 |
| 2 −2 0 | 2.3350 | 38.53 | 2 | 56.4 | 0.5 | 150.1 | 52.3 |
| 1 0 −6 | 2.3270 | 38.66 | 2 | 7.2 | 0.0 | 153.6 | 54.4 |
| 1 2 4 | 2.3189 | 38.80 | 2 | 4.8 | 0.0 | 155.0 | 55.0 |
| 0 4 −2 | 2.2812 | 39.47 | 2 | 51.0 | 0.4 | 154.6 | 53.1 |
| −1 4 1 | 2.2720 | 39.64 | 2 | 115.7 | 1.9 | 17.6 | 0.7 |
| 0 4 2 | 2.2533 | 39.98 | 2 | 136.5 | 2.7 | 19.6 | 0.8 |
| 1 −3 4 | 2.2285 | 40.44 | 2 | 99.5 | 1.4 | 16.0 | 0.5 |
| −1 4 2 | 2.2071 | 40.85 | 2 | 92.3 | 1.2 | 16.5 | 0.6 |
| 0 3 −5 | 2.1971 | 41.05 | 2 | 124.0 | 2.1 | 14.7 | 0.4 |
| −2 1 4 | 2.1717 | 41.55 | 2 | 99.2 | 1.3 | 3.6 | 0.0 |
| 1 3 −4 | 2.1466 | 42.06 | 2 | 199.2 | 5.1 | 11.4 | 0.3 |
| 2 −1 3 | 2.1223 | 42.56 | 2 | 107.6 | 1.4 | 5.9 | 0.1 |
| 2 0 3 | 2.1063 | 42.90 | 2 | 114.6 | 1.6 | 4.7 | 0.0 |
| −2 2 4 | 2.0724 | 43.64 | 2 | 113.7 | 1.5 | 7.9 | 0.1 |
| 0 1 7 | 2.0704 | 43.69 | 2 | 212.9 | 5.3 | 12.0 | 0.3 |
| 2 2 −2 | 2.0336 | 44.52 | 2 | 461.3 | 23.9 | 236.0 | 100.0 |
| 2 0 −5 | 2.0099 | 45.07 | 2 | 115.9 | 1.5 | 13.2 | 0.3 |
| 1 −2 6 | 2.0040 | 45.21 | 2 | 407.7 | 18.0 | 228.4 | 91.2 |
| −2 3 3 | 2.0017 | 45.27 | 2 | 115.0 | 1.4 | 17.4 | 0.5 |
| −1 4 4 | 1.9788 | 45.82 | 2 | 397.7 | 16.6 | 225.5 | 86.9 |
| 0 3 6 | 1.9372 | 46.86 | 2 | 237.7 | 5.6 | 44.1 | 3.2 |
| 2 2 2 | 1.9278 | 47.10 | 2 | 121.5 | 1.5 | 15.2 | 0.4 |
| 2 1 −5 | 1.9224 | 47.24 | 2 | 133.2 | 1.7 | 34.9 | 2.0 |
| 2 −2 4 | 1.8974 | 47.91 | 2 | 140.9 | 1.9 | 39.0 | 2.4 |
| 1 −5 0 | 1.8774 | 48.45 | 2 | 218.4 | 4.4 | 41.5 | 2.7 |
| 1 2 −7 | 1.8461 | 49.32 | 2 | 167.3 | 2.5 | 4.2 | 0.0 |
| 0 1 −8 | 1.8374 | 49.57 | 2 | 242.0 | 5.2 | 55.9 | 4.7 |
| 2 −4 1 | 1.8308 | 49.76 | 2 | 224.8 | 4.4 | 24.2 | 0.9 |
| 1 4 3 | 1.8302 | 49.78 | 2 | 168.6 | 2.5 | 9.6 | 0.1 |
| −2 4 3 | 1.7840 | 51.16 | 2 | 141.6 | 1.6 | 45.9 | 3.0 |
| 2 3 1 | 1.7739 | 51.47 | 2 | 133.0 | 1.4 | 47.3 | 3.1 |
| 2 −3 4 | 1.7726 | 51.51 | 2 | 130.8 | 1.4 | 40.6 | 2.3 |
| 1 5 −1 | 1.6875 | 54.32 | 2 | 191.2 | 2.6 | 26.2 | 0.9 |
| 2 2 −6 | 1.6706 | 54.92 | 2 | 118.8 | 1.0 | 32.0 | 1.3 |
| 1 −5 4 | 1.6620 | 55.22 | 2 | 201.6 | 2.8 | 45.4 | 2.6 |
| −3 1 3 | 1.6259 | 56.56 | 2 | 193.7 | 2.4 | 39.4 | 1.9 |
| 3 −1 1 | 1.6255 | 56.57 | 2 | 181.5 | 2.1 | 22.1 | 0.6 |
| −2 5 2 | 1.6155 | 56.96 | 2 | 118.2 | 0.9 | 40.8 | 2.0 |
| 2 1 6 | 1.5978 | 57.65 | 2 | 193.8 | 2.3 | 24.2 | 0.7 |
| 0 5 5 | 1.5896 | 57.97 | 2 | 232.8 | 3.3 | 73.6 | 6.3 |
| 0 6 1 | 1.5740 | 58.60 | 2 | 123.9 | 0.9 | 35.4 | 1.4 |
| −2 1 8 | 1.5732 | 58.63 | 2 | 176.4 | 1.9 | 10.4 | 0.1 |
| 3 1 0 | 1.5704 | 58.75 | 2 | 224.4 | 3.0 | 77.1 | 6.8 |
| −2 3 7 | 1.5655 | 58.95 | 2 | 221.3 | 2.9 | 64.8 | 4.8 |
| 2 4 1 | 1.5639 | 59.02 | 2 | 122.7 | 0.9 | 34.2 | 1.3 |
| −1 2 9 | 1.5550 | 59.39 | 2 | 176.2 | 1.8 | 37.8 | 1.6 |
| −3 3 2 | 1.5545 | 59.41 | 2 | 160.3 | 1.5 | 6.8 | 0.1 |
| 2 4 −3 | 1.5521 | 59.51 | 2 | 257.4 | 3.8 | 91.8 | 9.4 |
| 1 2 8 | 1.5496 | 59.62 | 2 | 175.5 | 1.8 | 34.2 | 1.3 |
| 1 −4 7 | 1.5346 | 60.26 | 2 | 208.5 | 2.5 | 77.5 | 6.6 |
| 2 3 −6 | 1.5336 | 60.30 | 2 | 140.9 | 1.1 | 67.1 | 4.9 |
| 2 −1 7 | 1.5332 | 60.32 | 2 | 231.1 | 3.0 | 76.8 | 6.4 |
| 2 −4 5 | 1.5317 | 60.39 | 2 | 129.9 | 0.9 | 52.1 | 3.0 |
| 0 6 −3 | 1.5208 | 60.86 | 2 | 172.4 | 1.6 | 5.4 | 0.0 |
| 1 0 9 | 1.5188 | 60.95 | 2 | 188.0 | 1.9 | 53.9 | 3.1 |
| −1 6 3 | 1.5164 | 61.06 | 2 | 196.1 | 2.1 | 71.2 | 5.4 |
| 1 −1 9 | 1.5161 | 61.07 | 2 | 56.3 | 0.2 | 49.9 | 2.7 |
| 3 1 −4 | 1.5095 | 61.37 | 2 | 218.5 | 2.6 | 84.3 | 7.6 |
| 1 5 −5 | 1.5066 | 61.50 | 2 | 175.7 | 1.7 | 33.1 | 1.2 |
| 3 −3 2 | 1.4948 | 62.04 | 2 | 163.0 | 1.4 | 15.0 | 0.2 |
| 2 3 5 | 1.4840 | 62.54 | 2 | 167.4 | 1.5 | 5.2 | 0.0 |
| 0 3 −9 | 1.4822 | 62.62 | 2 | 216.2 | 2.4 | 68.7 | 4.9 |
| 1 0 −10 | 1.4748 | 62.98 | 2 | 155.5 | 1.2 | 22.3 | 0.5 |
| −1 4 8 | 1.4690 | 63.25 | 2 | 178.3 | 1.6 | 50.1 | 2.6 |
| 3 0 4 | 1.4383 | 64.76 | 2 | 270.4 | 3.5 | 175.1 | 30.2 |
| −3 2 6 | 1.4327 | 65.05 | 2 | 264.7 | 3.3 | 171.3 | 28.7 |
| −2 6 2 | 1.4261 | 65.38 | 2 | 117.7 | 0.7 | 43.9 | 1.9 |
| −1 5 7 | 1.4248 | 65.45 | 2 | 45.2 | 0.1 | 43.5 | 1.8 |
| 1 4 7 | 1.4206 | 65.67 | 2 | 158.0 | 1.2 | 26.8 | 0.7 |
| 2 1 −9 | 1.4197 | 65.72 | 2 | 168.6 | 1.3 | 18.7 | 0.3 |
| 1 4 −8 | 1.4167 | 65.88 | 2 | 271.9 | 3.4 | 179.4 | 30.9 |
| 0 2 10 | 1.4150 | 65.97 | 2 | 179.1 | 1.5 | 154.6 | 22.9 |
| 1 6 2 | 1.4041 | 66.54 | 2 | 264.9 | 3.2 | 178.8 | 30.3 |
| −2 5 6 | 1.4029 | 66.61 | 2 | 194.9 | 1.7 | 57.2 | 3.1 |
| 2 −6 2 | 1.4012 | 66.70 | 2 | 306.3 | 4.2 | 187.6 | 33.2 |
| 2 5 0 | 1.4006 | 66.73 | 2 | 119.9 | 0.7 | 63.1 | 3.8 |
| 2 −5 5 | 1.3995 | 66.79 | 2 | 111.4 | 0.6 | 44.3 | 1.8 |
| 3 3 −1 | 1.3754 | 68.12 | 2 | 185.8 | 1.5 | 57.7 | 3.1 |
| 3 0 −7 | 1.3749 | 68.15 | 2 | 174.0 | 1.3 | 61.4 | 3.5 |
| 3 2 3 | 1.3748 | 68.15 | 2 | 170.7 | 1.3 | 57.1 | 3.0 |
| 3 −2 5 | 1.3688 | 68.49 | 2 | 162.4 | 1.1 | 44.9 | 1.8 |
| 1 −7 1 | 1.3601 | 68.99 | 2 | 171.6 | 1.2 | 43.5 | 1.7 |
| −3 4 5 | 1.3591 | 69.05 | 2 | 154.3 | 1.0 | 40.2 | 1.5 |
| 0 0 11 | 1.3562 | 69.22 | 2 | 91.3 | 0.3 | 42.6 | 1.6 |
| −3 5 1 | 1.3541 | 69.34 | 2 | 164.6 | 1.1 | 36.9 | 1.2 |

### Limits

As a test, six supercells were drawn from the harmonic phonons' own distribution of displacements, with zero-point motion. This is the rms force that the harmonic constants miss in them, as a share of the whole, at the first of 100, 300 and 600 K where it passes 40%. The test's supercell is smaller than the phonons', and has harmonic constants of its own. A large share need not shift an element's mean frequency much.

| T (K) | All atoms of F1 | F | Mo | Hf |
| --- | --- | --- | --- | --- |
| 300 | 47% | 53% | 35% | 35% |

Texture, absorption, anomalous scattering and diffuse scattering are left out. No thermal expansion could be calculated for F1, so its cell is the static one, and a warm sample's lines would shift. Each ordering is periodic, so lines that come only from its order would be weaker, broader or absent in a disordered sample. With the force constants interpolated between the supercell's own wave vectors, F1 has imaginary modes down to 0.75i THz, which are left out of any sum that meets them. At q = (−1/17, −7/17, −2/17) in the conventional cell's reciprocal axes, interpolation gives 0.75i THz, and a supercell that holds that wave vector gives 0.37 THz. So that mode is an artefact of the interpolation. False softness tends to overstate the atoms' thermal motion, and makes other values that hang on the lowest modes less sure. In F1 47% of the rms force at 300 K isn't harmonic, so its values at that temperature and above are rough. No separate long-range electric term is added to the phonons, so the splitting of longitudinal from transverse optical modes is missing at Γ and rough near it.

## Local structure and the atoms' vibrations of polymorph F1

The phonons here are calculated in the learned interatomic potential that was used for the structure search.

Total scattering and X-ray absorption fine structure see distances between atoms, blurred by vibration. Neighbours tend to move together, so the blur is less than their separate motions would give. For two atoms joined by the unit vector d, the mean square relative displacement is σ² = d·U₁·d + d·U₂·d − 2⟨(d·u₁)(d·u₂)⟩, where U is an atom's own mean square displacement and the last term is summed over all the phonons with their phases.

Polymorph F1's values are those of ordering F1-1 (P1, 52 atoms) alone. It stands for 100% of the weight at 300 K, which is its own and that of any other orderings that weren't calculated and are assigned to it. It is periodic, so disorder among the sites isn't included.

### Polymorph F1

The phonons are the learned potential's, from a supercell of 3224 atoms and a mesh of 12×6×4 wave vectors. Distances are those of its static structure, with no thermal expansion.

#### Near contacts

Each row is a set of contacts that symmetry makes equal, in the first shell of its two elements. Two elements are listed if their shortest distance is within 1.25 times the larger of their nearest-neighbour distances. A shell ends at the widest gap in their distances that begins within 1.35 times the shortest. σ² is in Å². The last column is the share of the two atoms' separate motion at 300 K that their moving together removes.

| Pair | Length (Å) | In the primitive cell | σ² at 20 K | σ² at 100 K | σ² at 200 K | σ² at 300 K | σ² at 450 K | σ² at 600 K | Correlation |
| --- | --- | --- | --- | --- | --- | --- | --- | --- | --- |
| Mo–F | 1.813 | 2 | 0.0015 | 0.0015 | 0.0015 | 0.0016 | 0.0018 | 0.0021 | 97% |
| Mo–F | 1.813 | 2 | 0.0015 | 0.0015 | 0.0015 | 0.0016 | 0.0018 | 0.0021 | 97% |
| Mo–F | 1.813 | 2 | 0.0015 | 0.0015 | 0.0015 | 0.0016 | 0.0018 | 0.0021 | 97% |
| Mo–F | 1.814 | 2 | 0.0015 | 0.0015 | 0.0015 | 0.0016 | 0.0018 | 0.0021 | 97% |
| Mo–F | 1.815 | 2 | 0.0015 | 0.0015 | 0.0015 | 0.0016 | 0.0018 | 0.0021 | 97% |
| Mo–F | 1.816 | 2 | 0.0015 | 0.0015 | 0.0015 | 0.0016 | 0.0018 | 0.0022 | 97% |
| Mo–F | 1.816 | 2 | 0.0015 | 0.0015 | 0.0015 | 0.0016 | 0.0018 | 0.0021 | 97% |
| Mo–F | 1.817 | 2 | 0.0015 | 0.0015 | 0.0015 | 0.0016 | 0.0018 | 0.0022 | 98% |
| Mo–F | 1.817 | 2 | 0.0015 | 0.0015 | 0.0015 | 0.0016 | 0.0018 | 0.0022 | 97% |
| Mo–F | 1.818 | 2 | 0.0015 | 0.0015 | 0.0015 | 0.0016 | 0.0018 | 0.0022 | 98% |
| Mo–F | 1.818 | 2 | 0.0015 | 0.0015 | 0.0015 | 0.0016 | 0.0019 | 0.0022 | 97% |
| Mo–F | 1.819 | 2 | 0.0015 | 0.0015 | 0.0015 | 0.0016 | 0.0019 | 0.0022 | 97% |
| Mo–F | 1.821 | 2 | 0.0015 | 0.0015 | 0.0015 | 0.0016 | 0.0019 | 0.0022 | 97% |
| Mo–F | 1.822 | 2 | 0.0015 | 0.0015 | 0.0016 | 0.0017 | 0.0019 | 0.0023 | 97% |
| Mo–F | 1.822 | 2 | 0.0015 | 0.0015 | 0.0015 | 0.0016 | 0.0019 | 0.0022 | 97% |
| Mo–F | 1.823 | 2 | 0.0015 | 0.0015 | 0.0015 | 0.0016 | 0.0019 | 0.0022 | 97% |
| Mo–F | 1.823 | 2 | 0.0015 | 0.0015 | 0.0015 | 0.0016 | 0.0019 | 0.0022 | 97% |
| Mo–F | 1.827 | 2 | 0.0015 | 0.0015 | 0.0016 | 0.0017 | 0.0020 | 0.0023 | 97% |
| Hf–F | 1.877 | 2 | 0.0015 | 0.0015 | 0.0015 | 0.0016 | 0.0019 | 0.0022 | 97% |
| Hf–F | 1.878 | 2 | 0.0015 | 0.0015 | 0.0015 | 0.0016 | 0.0019 | 0.0022 | 97% |
| Hf–F | 2.023 | 2 | 0.0021 | 0.0021 | 0.0023 | 0.0027 | 0.0035 | 0.0044 | 94% |
| Hf–F | 2.027 | 2 | 0.0021 | 0.0021 | 0.0023 | 0.0027 | 0.0035 | 0.0044 | 93% |
| Hf–F | 2.182 | 2 | 0.0028 | 0.0030 | 0.0038 | 0.0048 | 0.0066 | 0.0085 | 90% |
| Hf–F | 2.185 | 2 | 0.0029 | 0.0031 | 0.0038 | 0.0049 | 0.0067 | 0.0087 | 90% |

Where a shell is narrow, a measurement sees its thermal σ² and the static variance of its lengths added together. By kind, and split at any gap of over 0.2 Å, these are:

| Pair | Contacts in the primitive cell | Mean length (Å) | Static variance (Å²) | Thermal σ² at 20 K (Å²) | At 300 K | Range of lengths (Å) | Range of σ² at 300 K |
| --- | --- | --- | --- | --- | --- | --- | --- |
| Mo–F | 36 | 1.818 | 0.0000 | 0.0015 | 0.0016 | 1.813 to 1.827 | 0.0016 to 0.0017 |
| Hf–F | 12 | 2.029 | 0.0156 | 0.0021 | 0.0031 | 1.877 to 2.185 | 0.0016 to 0.0049 |

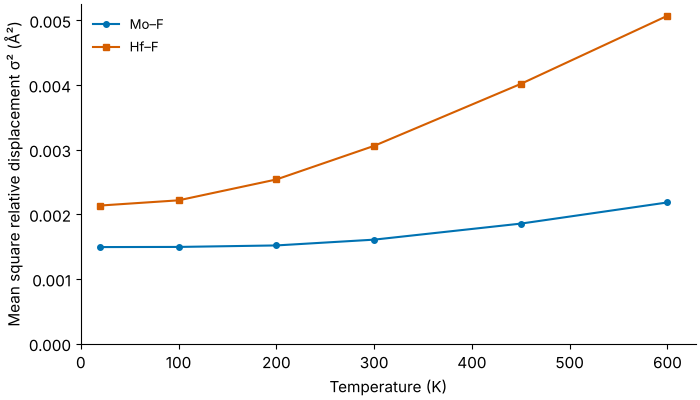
The mean σ² of each kind of near contact in F1. A stiff bond has a small value that rises slowly.

#### Pair distribution

Every pair within 13.5 Å adds a Gaussian of variance σ² at its distance. With ρᵢⱼ(r) the pairs of two elements per Å and per atom, each counted from both of its atoms, ρ the atoms per Å³ and w an element's weight, G(r) = Σ wᵢ·wⱼ·ρᵢⱼ(r)/(⟨w⟩²·r) − 4πr·ρ. Here ρ = 1/14.160. For X-rays w is taken as the atomic number, and for neutrons it is the natural element's scattering length in pymatgen's table. At 300 K, in 1/Å²:

| r (Å) | X-rays | neutrons |
| --- | --- | --- |
| 1.20 | −1.06 | −1.06 |
| 1.30 | −1.15 | −1.15 |
| 1.40 | −1.24 | −1.24 |
| 1.50 | −1.33 | −1.33 |
| 1.60 | −1.42 | −1.42 |
| 1.70 | −1.33 | −1.39 |
| 1.80 | 10.00 | 6.21 |
| 1.90 | 1.83 | 0.25 |
| 2.00 | −0.25 | −1.08 |
| 2.10 | −0.73 | −1.34 |
| 2.20 | −0.84 | −1.40 |
| 2.30 | −1.66 | −1.62 |
| 2.40 | −1.55 | −0.61 |
| 2.50 | −0.75 | 1.70 |
| 2.60 | −0.46 | 2.62 |
| 2.70 | −0.98 | 1.38 |
| 2.80 | −1.28 | 0.70 |
| 2.90 | −1.26 | 0.85 |
| 3.00 | −1.29 | 0.78 |
| 3.10 | −1.45 | 0.28 |
| 3.20 | −1.56 | −0.35 |
| 3.30 | −1.15 | −0.81 |
| 3.40 | 1.94 | −0.82 |
| 3.50 | 0.69 | −0.94 |
| 3.60 | −0.27 | −0.09 |
| 3.70 | −0.78 | −0.73 |
| 3.80 | −1.51 | −1.57 |
| 3.90 | −1.83 | −1.66 |
| 4.00 | −1.80 | −1.57 |
| 4.10 | −1.51 | −1.42 |
| 4.20 | −0.99 | −1.13 |
| 4.30 | −0.24 | −0.63 |
| 4.40 | 0.65 | 0.03 |
| 4.50 | 1.63 | 0.79 |
| 4.60 | 2.53 | 1.56 |
| 4.70 | 3.14 | 2.20 |
| 4.80 | 3.56 | 2.59 |
| 4.90 | 3.85 | 2.66 |
| 5.00 | 3.44 | 2.20 |
| 5.10 | 1.94 | 1.24 |
| 5.20 | −0.02 | 0.12 |
| 5.30 | −1.47 | −0.79 |
| 5.40 | −2.00 | −1.32 |
| 5.50 | −1.85 | −1.47 |
| 5.60 | −1.38 | −1.29 |
| 5.70 | −0.80 | −0.92 |
| 5.80 | −0.24 | −0.46 |
| 5.90 | 0.29 | −0.04 |
| 6.00 | 0.75 | 0.29 |
| 6.10 | 1.08 | 0.53 |
| 6.20 | 1.25 | 0.70 |
| 6.30 | 1.21 | 0.76 |
| 6.40 | 1.02 | 0.68 |
| 6.50 | 0.72 | 0.46 |
| 6.60 | 0.32 | 0.10 |
| 6.70 | −0.23 | −0.35 |
| 6.80 | −0.85 | −0.80 |
| 6.90 | −1.38 | −1.06 |
| 7.00 | −1.70 | −1.04 |
| 7.10 | −1.77 | −0.73 |
| 7.20 | −1.63 | −0.24 |
| 7.30 | −1.38 | 0.26 |
| 7.40 | −1.13 | 0.65 |
| 7.50 | −0.97 | 0.81 |
| 7.60 | −0.97 | 0.69 |
| 7.70 | −1.03 | 0.31 |
| 7.80 | −0.96 | −0.20 |
| 7.90 | −0.69 | −0.65 |
| 8.00 | −0.34 | −0.89 |

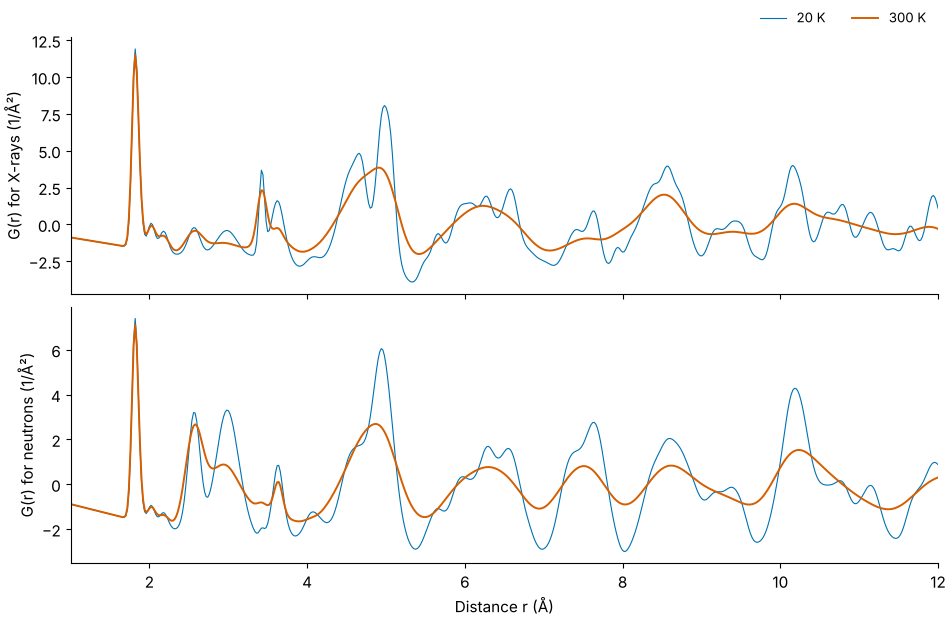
The reduced pair distribution function of F1 at 20 and 300 K, weighted for X-rays and for neutrons. The peaks' widths come from harmonic vibration alone, with no instrument's blur.

#### Kinetic energies and isotopes

An atom's kinetic energy K is half of its share of every mode's energy, and its mean force constant is its mass times its mean square angular frequency. K exceeds the classical 3kT/2 by an amount that, when hot, goes as the force constant over the mass, so among one element's sites the stiffest draws the heavy isotopes most. Modes too soft to count elsewhere are given their classical energy here. For a nominal isotope one unit heavier than the element's mean mass m, whether or not it has one, ln β = (K/kT − 3/2)/(m + 1), to first order in the mass. For the first site below at 300 K that is (49.870/25.852 − 1.5)/(19.00 + 1) = 21.46×10⁻³. Between two phases at equilibrium the difference of their 1000 ln β is the vibrational part of the fractionation, per thousand. In the heaviest elements the nucleus's size matters more.

| Element | Atoms | Nearest neighbour (Å) | K at 20 K (meV) | K at 300 K | K at 600 K | Force constant (N/m) | 1000 ln β at 300 K | At 600 K |
| --- | --- | --- | --- | --- | --- | --- | --- | --- |
| F | 2 | 1.823 | 30.415 | 49.870 | 83.683 | 192 | 21.46 | 5.93 |
| F | 2 | 1.819 | 30.654 | 50.030 | 83.782 | 195 | 21.76 | 6.02 |
| F | 2 | 1.817 | 30.331 | 50.006 | 83.778 | 195 | 21.72 | 6.02 |
| F | 2 | 1.821 | 30.538 | 49.939 | 83.725 | 193 | 21.59 | 5.97 |
| F | 2 | 1.817 | 30.431 | 50.028 | 83.789 | 196 | 21.76 | 6.03 |
| F | 2 | 1.818 | 30.368 | 50.007 | 83.777 | 195 | 21.72 | 6.02 |
| F | 2 | 1.823 | 30.409 | 49.873 | 83.685 | 192 | 21.46 | 5.93 |
| F | 2 | 1.813 | 30.584 | 50.199 | 83.898 | 199 | 22.09 | 6.13 |
| F | 2 | 1.813 | 30.829 | 50.200 | 83.892 | 199 | 22.09 | 6.13 |
| F | 2 | 1.818 | 30.891 | 50.089 | 83.814 | 196 | 21.88 | 6.05 |
| F | 2 | 1.816 | 30.475 | 50.081 | 83.822 | 197 | 21.86 | 6.06 |
| F | 2 | 1.827 | 30.548 | 49.747 | 83.597 | 189 | 21.22 | 5.84 |
| F | 2 | 1.814 | 30.530 | 50.112 | 83.841 | 197 | 21.92 | 6.08 |
| F | 2 | 1.822 | 30.348 | 49.825 | 83.658 | 191 | 21.37 | 5.90 |
| F | 2 | 2.027 | 31.479 | 48.147 | 82.494 | 152 | 18.12 | 4.78 |
| F | 2 | 1.877 | 28.057 | 48.736 | 83.053 | 172 | 19.26 | 5.32 |
| F | 2 | 1.878 | 27.988 | 48.701 | 83.033 | 171 | 19.19 | 5.30 |
| F | 2 | 2.023 | 31.469 | 48.173 | 82.510 | 152 | 18.17 | 4.79 |
| F | 2 | 1.822 | 30.595 | 49.960 | 83.735 | 194 | 21.63 | 5.98 |
| F | 2 | 1.813 | 30.569 | 50.192 | 83.894 | 199 | 22.08 | 6.13 |
| F | 2 | 1.816 | 30.481 | 50.117 | 83.846 | 197 | 21.93 | 6.08 |
| F | 2 | 1.815 | 30.382 | 50.089 | 83.833 | 197 | 21.88 | 6.07 |
| Mo | 2 | 1.813 | 27.241 | 49.515 | 83.581 | 960 | 4.28 | 1.20 |
| Mo | 2 | 1.813 | 27.281 | 49.522 | 83.585 | 960 | 4.29 | 1.20 |
| Mo | 2 | 1.813 | 27.260 | 49.504 | 83.572 | 958 | 4.28 | 1.20 |
| Hf | 2 | 1.877 | 14.518 | 42.405 | 79.507 | 568 | 0.78 | 0.21 |

### Limits

As a test, six supercells were drawn from the harmonic phonons' own distribution of displacements, with zero-point motion. This is the rms force that the harmonic constants miss in them, as a share of the whole, at the first of 100, 300 and 600 K where it passes 40%. The test's supercell is smaller than the phonons', and has harmonic constants of its own. A large share need not shift an element's mean frequency much.

| T (K) | All atoms of F1 | F | Mo | Hf |
| --- | --- | --- | --- | --- |
| 300 | 47% | 53% | 35% | 35% |

The motion is harmonic, so the peaks are symmetric. These values have no error bar of their own. With the force constants interpolated between the supercell's own wave vectors, F1 has imaginary modes down to 0.75i THz, which are left out of any sum that meets them. At q = (−1/17, −7/17, −2/17) in the conventional cell's reciprocal axes, interpolation gives 0.75i THz, and a supercell that holds that wave vector gives 0.37 THz. So that mode is an artefact of the interpolation. False softness tends to overstate the atoms' thermal motion, and makes other values that hang on the lowest modes less sure. In F1 47% of the rms force at 300 K isn't harmonic, so its values at that temperature and above are rough. No separate long-range electric term is added to the phonons, so the splitting of longitudinal from transverse optical modes is missing at Γ and rough near it.

## Optical properties of HfMo3F22 in polymorph F1

Values are for ordering F1-1 (P1) alone. It stands for 100% of this polymorph's weight at 300 K, which includes any orderings that have no DFT of their own.

#### Set-up

The cell has 52 atoms, and these vectors in Å, which fix the axes x, y and z and all fractional coordinates: a₁ = (4.9979, -0.0100, 0.0021); a₂ = (-1.4880, 9.5240, 0.0012); a₃ = (-1.6858, -0.3175, 14.9179). The ground state is that of r²SCAN+rVV10 in VASP, at 600 eV on a 4×2×1 mesh, with 416 valence electrons.

```
       N       E                     dE             d eps       ncg     rms          rms(c)
DAV:   1    -0.531571862617E+03   -0.53157E+03   -0.93420E+00  4112   0.182E+01    0.461E+01
DAV:   2    -0.531281535521E+03    0.29033E+00   -0.82481E-01  4848   0.716E+00    0.339E+01
DAV:   3    -0.531914903032E+03   -0.63337E+00   -0.16235E+00  4568   0.958E+00    0.831E+00
DAV:   4    -0.531230526657E+03    0.68438E+00   -0.86311E-01  4584   0.750E+00    0.313E+00
DAV:   5    -0.531248005550E+03   -0.17479E-01   -0.10679E-01  4608   0.137E+00    0.144E+00
DAV:   6    -0.531248109565E+03   -0.10401E-03   -0.28048E-03  4744   0.297E-01    0.126E+00
DAV:   7    -0.531247850799E+03    0.25877E-03   -0.41985E-04  4592   0.141E-01    0.638E-01
DAV:   8    -0.531247827249E+03    0.23550E-04   -0.20897E-04  4272   0.844E-02    0.258E-01
DAV:   9    -0.531247818302E+03    0.89466E-05   -0.88352E-06  2072   0.261E-02
   1 F= -.53124782E+03 E0= -.53124782E+03  d E =-.227336E-19
```

Its density was then held while many empty bands were found on other meshes. ε₂ is the sum of the squared dipoles of all the vertical transitions at each energy, broadened by Gaussians of 0.1 eV, since tetrahedra need too much memory in so large a cell. This treats electrons and holes as independent, so it has no excitons, no local fields and no transitions that need a phonon. These are the optical run's main settings.

```
ENCUT = 600
NBANDS = 413
ISMEAR = 0
SIGMA = 0.1
METAGGA = R2SCAN
LUSE_VDW = True
BPARAM = 11.95
CPARAM = 0.0093
ICHARG = 11
LOPTICS = True
OMEGAMAX = 120
NEDOS = 12001
CSHIFT = 1e-06
```

#### Convergence

On the 4×2×1 mesh VASP's real part begins with the static tensor:

```
  frequency dependent      REAL DIELECTRIC FUNCTION (independent particle, no local field effects) density-density
     E(ev)        X           Y           Z
    0.000000    2.969510    2.959315    2.958928
```

On the 5×3×2 mesh VASP's real part begins with the static tensor:

```
  frequency dependent      REAL DIELECTRIC FUNCTION (independent particle, no local field effects) density-density
     E(ev)        X           Y           Z
    0.000000    2.969476    2.959220    2.958890
```

| Mesh | Distinct points | Bands | Complete to (eV) | Least direct gap (eV) | ε₁(0) along x | Along y | Along z | Mean |
| --- | --- | --- | --- | --- | --- | --- | --- | --- |
| 4×2×1 | 6 | 416 | 29.28 | 4.081 | 2.969 | 2.959 | 2.959 | 2.962 |
| 5×3×2 | 16 | 416 | 29.22 | 4.092 | 2.969 | 2.959 | 2.959 | 2.962 |

A run is complete up to its top band's lowest level, measured from the valence top. VASP rounds the number of bands up to suit its processors, so two meshes can have unlike numbers. The finer mesh is the one used from here on. As a check, the static limit was also summed directly from the dipoles at the mesh's points, as ε = 1 + (8π e²/V) Σ w r²/ΔE, where r² is the squared dipole as a mean over x, y and z, with e² = 14.400 eV Å, V = 709.90 Å³ and w each point's weight with its spins. That gives 2.962, against 2.963 from VASP. Up to 27 eV, where both runs are complete, this sum is 2.868 on the coarser mesh and 2.868 on the finer. The table shows how this sum and the oscillator strengths build up with the transitions' energy.

| Up to (eV) | ε₁(0) so far | Electrons' worth of strength |
| --- | --- | --- |
| 5 | 1.086 | 1.00 |
| 6 | 1.803 | 11.84 |
| 7 | 1.957 | 14.91 |
| 8 | 1.960 | 14.99 |
| 9 | 1.986 | 16.03 |
| 10 | 2.060 | 19.55 |
| 11 | 2.363 | 36.57 |
| 12 | 2.446 | 42.03 |
| 14 | 2.533 | 49.57 |
| 16 | 2.586 | 55.66 |
| 18 | 2.637 | 63.27 |
| 20 | 2.689 | 73.06 |
| 22 | 2.743 | 85.19 |
| 24 | 2.804 | 101.92 |
| 26 | 2.849 | 116.47 |
| 28 | 2.883 | 129.08 |
| 30 | 2.906 | 139.07 |
| all | 2.962 | 183.45 |

A complete set of bands would give about the cell's 416 electrons, so 233 are missing, all in transitions above 29.22 eV. One electron's strength at the energy ΔE adds (4π e² ħ²/mV)/ΔE² = 1.94 eV²/ΔE² to the static permittivity. So the permittivity here is too low, by at most 233 × 1.94/29.22² = 0.53, and by less as far as those transitions lie higher.

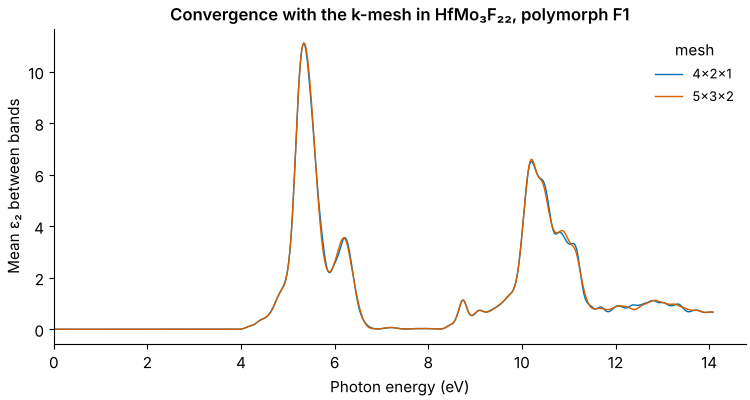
The mean ε₂ of transitions between bands on each k-mesh, as calculated, with no shift and no further smoothing.

#### The gap

The band edges were sought on the finer mesh and in a further run at the held density, at Γ and at the band edges' own points. These are VASP's levels in eV round the gap, where the edges and the least direct gap lie.

```
 k-point     2 :       0.4000    0.3333    0.5000
  band No.  band energies     occupation
    207      -2.4035      2.00000
    208      -2.3995      2.00000
    209       1.7077      0.00000
    210       1.7182      0.00000
 k-point     3 :       0.0000    0.0000    0.0000
  band No.  band energies     occupation
    207      -2.4130      2.00000
    208      -2.4081      2.00000
    209       1.6896      0.00000
    210       1.7304      0.00000
 k-point     1 :       0.4000    0.0000    0.0000
  band No.  band energies     occupation
    207      -2.4059      2.00000
    208      -2.4016      2.00000
    209       1.6904      0.00000
    210       1.7076      0.00000
```

So r²SCAN+rVV10 has the valence top at (0.4, 0.333, 0.5) and the conduction bottom at Γ, and its gap is 1.6896 − (-2.3995) = 4.089 eV. The least direct gap is 4.092 eV, at (0.4, 0, 0).

A semilocal functional tends to make gaps too narrow, so the levels were calculated again in the hybrid HSE06. A gap needs fewer k-points than a spectrum does. It was run at 500 eV on a 3×2×1 mesh, with the band edges' own points added at no weight where the mesh lacks them. r²SCAN was run first with the same settings and no rVV10, to give the starting orbitals and a gap to compare with.

```
 k-point     5 :       0.4000    0.3333    0.5000
  band No.  band energies     occupation
    207      -2.4008      2.00000
    208      -2.3971      2.00000
    209       1.7109      0.00000
    210       1.7214      0.00000
 k-point     1 :       0.0000    0.0000    0.0000
  band No.  band energies     occupation
    207      -2.4105      2.00000
    208      -2.4060      2.00000
    209       1.6931      0.00000
    210       1.7321      0.00000
 k-point     6 :       0.4000    0.0000    0.0000
  band No.  band energies     occupation
    207      -2.4034      2.00000
    208      -2.3996      2.00000
    209       1.6939      0.00000
    210       1.7111      0.00000
```

Its gap is 1.6931 − (-2.3971) = 4.090 eV, and its least direct gap among these few points 4.093 eV. The hybrid then took these settings and cycles.

```
ENCUT = 500
NBANDS = 232
GGA = PE
LHFCALC = True
HFSCREEN = 0.20787
PRECFOCK = Fast
```

```
       N       E                     dE             d eps       ncg     rms          rms(c)
DAV:   1    -0.395534198702E+03   -0.39553E+03   -0.78659E+00  4000   0.130E+01    0.151E+02
DAV:   2    -0.395457513153E+03    0.76686E-01   -0.55121E-01  3888   0.473E+00    0.134E+02
DAV:   3    -0.395400037369E+03    0.57476E-01   -0.19956E-01  4232   0.176E+00    0.108E+02
DAV:   4    -0.395401214177E+03   -0.11768E-02   -0.44558E-02  4128   0.797E-01    0.852E+01
DAV:   5    -0.395396192939E+03    0.50212E-02   -0.10384E-02  3368   0.588E-01    0.661E+01
DAV:   6    -0.395394871445E+03    0.13215E-02   -0.45326E-03  2152   0.354E-01    0.505E+01
DAV:   7    -0.395394726258E+03    0.14519E-03   -0.23909E-03  1880   0.172E-01
   1 F= -.39539473E+03 E0= -.39539473E+03  d E =-.136015E-11
```

These are its levels at every point that was run.

```
 k-point     1 :       0.0000    0.0000    0.0000
  band No.  band energies     occupation
    207      -3.4326      2.00000
    208      -3.4282      2.00000
    209       1.9987      0.00000
    210       2.0446      0.00000
 k-point     2 :       0.3333    0.0000    0.0000
  band No.  band energies     occupation
    207      -3.4274      2.00000
    208      -3.4213      2.00000
    209       2.0179      0.00000
    210       2.0336      0.00000
 k-point     3 :       0.0000    0.5000    0.0000
  band No.  band energies     occupation
    207      -3.4343      2.00000
    208      -3.4331      2.00000
    209       2.0255      0.00000
    210       2.0508      0.00000
 k-point     4 :       0.3333    0.5000    0.0000
  band No.  band energies     occupation
    207      -3.4278      2.00000
    208      -3.4198      2.00000
    209       2.0386      0.00000
    210       2.0507      0.00000
 k-point     5 :       0.4000    0.3333    0.5000
  band No.  band energies     occupation
    207      -3.4215      2.00000
    208      -3.4177      2.00000
    209       2.0169      0.00000
    210       2.0282      0.00000
 k-point     6 :       0.4000    0.0000    0.0000
  band No.  band energies     occupation
    207      -3.4241      2.00000
    208      -3.4203      2.00000
    209       1.9993      0.00000
    210       2.0169      0.00000
```

The valence top lies at (0.4, 0.333, 0.5) and the conduction bottom at Γ, so the gap is 1.9987 − (-3.4177) = 5.416 eV. Among these points the least direct gap is 5.420 eV, at (0.4, 0, 0). At the same settings the hybrid thus changes the gap by +1.326 eV. Those settings, with no rVV10, a lower cutoff and fewer points, take the gap from r²SCAN+rVV10's 4.089 to 4.090 eV, which no error bar here covers. Against the gap of the spectrum's own bands, HSE06's lies 5.4164 − 4.0891 = 1.3273 eV higher. Moving all their empty levels up by that puts their least direct gap at 4.092 + 1.327 = 5.42 eV.

For an error bar both were run again on a 2×1×1 mesh. First r²SCAN, then HSE06:

```
 k-point     3 :       0.4000    0.3333    0.5000
  band No.  band energies     occupation
    207      -2.4020      2.00000
    208      -2.3983      2.00000
    209       1.7112      0.00000
    210       1.7217      0.00000
 k-point     2 :       0.5000    0.0000    0.0000
  band No.  band energies     occupation
    207      -2.4020      2.00000
    208      -2.4007      2.00000
    209       1.6827      0.00000
    210       1.7008      0.00000
```

```
 k-point     3 :       0.4000    0.3333    0.5000
  band No.  band energies     occupation
    207      -3.4208      2.00000
    208      -3.4171      2.00000
    209       2.0178      0.00000
    210       2.0288      0.00000
 k-point     2 :       0.5000    0.0000    0.0000
  band No.  band energies     occupation
    207      -3.4231      2.00000
    208      -3.4220      2.00000
    209       1.9902      0.00000
    210       2.0087      0.00000
```

Here the gaps are 1.6827 − (-2.3983) = 4.081 eV and 1.9902 − (-3.4171) = 5.407 eV, so the hybrid's change is +1.326 eV. HSE06's gaps on the two meshes differ by |5.4164 − 5.4073| = 0.0091 eV.

Heavy atoms' orbitals make up part of the band edges, so r²SCAN was also run with spinors and spin–orbit coupling, self-consistently on a 3×2×1 mesh with the band edges' own points added. Without the coupling it gave edges that are already printed above. These are the edges with it, where each level holds one electron.

```
 k-point     7 :       0.4000    0.3333    0.5000
  band No.  band energies     occupation
    413      -2.3984      1.00000
    414      -2.3982      1.00000
    415      -2.3949      1.00000
    416      -2.3946      1.00000
    417       1.6740      0.00000
    418       1.6744      0.00000
    419       1.6835      0.00000
    420       1.6839      0.00000
 k-point     1 :       0.0000    0.0000    0.0000
  band No.  band energies     occupation
    413      -2.4088      1.00000
    414      -2.4088      1.00000
    415      -2.4043      1.00000
    416      -2.4043      1.00000
    417       1.6625      0.00000
    418       1.6625      0.00000
    419       1.6951      0.00000
    420       1.6951      0.00000
```

The gap goes from 1.6931 − (-2.3971) = 4.090 eV to 1.6625 − (-2.3946) = 4.057 eV, a change of -0.033 eV. Added to HSE06's gap, that gives 5.38 eV. The spectrum below leaves the coupling out.

#### Which transitions are allowed

A transition's oscillator strength along an axis is f = ΔE |r|² / (ħ²/2m), with r the dipole between its two states, read from VASP's file WAVEDER. It is added up over degenerate levels, for one spin. ħ²/2m is 3.810 eV Å². Here and below, physical constants are CODATA's. V1 is the highest filled band and C1 the lowest empty one. Here a transition counts as allowed if f reaches 0.05 along some axis, as forbidden if it stays under 0.001, and as weak in between. These are the lowest at the points of the further run, among those from at most the 11 highest filled bands to at most the 7 lowest empty ones, with r²SCAN+rVV10's own energies.

At (0.4, 0, 0):

| ΔE (eV) | From | To | r² along x, y, z (Å²) | f along x | f along y | f along z | Kind |
| --- | --- | --- | --- | --- | --- | --- | --- |
| 4.092 | V1 (F p 99%) | C1 (Mo d 74% and F p 25%) | 0.0028, 0.0009, 0.0001 | 0.0030 | 0.0010 | 0.0001 | weak |
| 4.096 | V2 (F p 99%) | C1 (Mo d 74% and F p 25%) | 0.0018, 0.0006, 0.0002 | 0.0019 | 0.0006 | 0.0002 | weak |
| 4.109 | V1 (F p 99%) | C2 (Mo d 73% and F p 26%) | 0.0014, 0.0011, 0.0001 | 0.0015 | 0.0012 | 0.0002 | weak |
| 4.114 | V2 (F p 99%) | C2 (Mo d 73% and F p 26%) | 0.0030, 0.0011, 0.0006 | 0.0033 | 0.0012 | 0.0007 | weak |
| 4.150 | V1 (F p 99%) | C3 (Mo d 71% and F p 28%) | 0.0005, 0.0022, 0.0031 | 0.0006 | 0.0024 | 0.0033 | weak |
| 4.154 | V2 (F p 99%) | C3 (Mo d 71% and F p 28%) | 0.0005, 0.0017, 0.0023 | 0.0005 | 0.0018 | 0.0026 | weak |
| 4.163 | V1 (F p 99%) | C4 (Mo d 71% and F p 28%) | 0.0015, 0.0032, 0.0000 | 0.0017 | 0.0035 | 0.0000 | weak |
| 4.167 | V2 (F p 99%) | C4 (Mo d 71% and F p 28%) | 0.0011, 0.0033, 0.0009 | 0.0012 | 0.0036 | 0.0009 | weak |
| 4.169 | V1 (F p 99%) | C5 (Mo d 72% and F p 27%) | 0.0003, 0.0015, 0.0000 | 0.0004 | 0.0016 | 0.0000 | weak |
| 4.171 | V1 (F p 99%) | C6 (Mo d 72% and F p 27%) | 0.0003, 0.0001, 0.0007 | 0.0003 | 0.0001 | 0.0007 | forbidden |
| 4.173 | V2 (F p 99%) | C5 (Mo d 72% and F p 27%) | 0.0000, 0.0023, 0.0000 | 0.0001 | 0.0025 | 0.0000 | weak |
| 4.175 | V2 (F p 99%) | C6 (Mo d 72% and F p 27%) | 0.0001, 0.0002, 0.0008 | 0.0002 | 0.0002 | 0.0009 | forbidden |

At (0.4, 0.333, 0.5):

| ΔE (eV) | From | To | r² along x, y, z (Å²) | f along x | f along y | f along z | Kind |
| --- | --- | --- | --- | --- | --- | --- | --- |
| 4.107 | V1 (F p 99%) | C1 (Mo d 73% and F p 26%) | 0.0011, 0.0037, 0.0010 | 0.0011 | 0.0040 | 0.0011 | weak |
| 4.111 | V2 (F p 99%) | C1 (Mo d 73% and F p 26%) | 0.0015, 0.0012, 0.0004 | 0.0016 | 0.0013 | 0.0004 | weak |
| 4.118 | V1 (F p 99%) | C2 (Mo d 73% and F p 26%) | 0.0033, 0.0018, 0.0000 | 0.0036 | 0.0019 | 0.0000 | weak |
| 4.122 | V2 (F p 99%) | C2 (Mo d 73% and F p 26%) | 0.0015, 0.0026, 0.0000 | 0.0016 | 0.0029 | 0.0000 | weak |
| 4.143 | V1 (F p 99%) | C3 (Mo d 72% and F p 27%) | 0.0004, 0.0001, 0.0018 | 0.0004 | 0.0001 | 0.0020 | weak |
| 4.147 | V2 (F p 99%) | C3 (Mo d 72% and F p 27%) | 0.0012, 0.0012, 0.0007 | 0.0014 | 0.0013 | 0.0008 | weak |
| 4.154 | V1 (F p 99%) | C4 (Mo d 73% and F p 26%) | 0.0000, 0.0006, 0.0001 | 0.0000 | 0.0007 | 0.0002 | forbidden |
| 4.156 | V1 (F p 99%) | C5 (Mo d 71% and F p 27%) | 0.0018, 0.0031, 0.0001 | 0.0020 | 0.0033 | 0.0001 | weak |
| 4.158 | V2 (F p 99%) | C4 (Mo d 73% and F p 26%) | 0.0000, 0.0037, 0.0019 | 0.0000 | 0.0041 | 0.0020 | weak |
| 4.160 | V2 (F p 99%) | C5 (Mo d 71% and F p 27%) | 0.0005, 0.0008, 0.0004 | 0.0006 | 0.0009 | 0.0005 | forbidden |
| 4.162 | V1 (F p 99%) | C6 (Mo d 72% and F p 27%) | 0.0000, 0.0002, 0.0017 | 0.0000 | 0.0003 | 0.0018 | weak |
| 4.166 | V2 (F p 99%) | C6 (Mo d 72% and F p 27%) | 0.0001, 0.0018, 0.0008 | 0.0001 | 0.0019 | 0.0009 | weak |

At Γ:

| ΔE (eV) | From | To | r² along x, y, z (Å²) | f along x | f along y | f along z | Kind |
| --- | --- | --- | --- | --- | --- | --- | --- |
| 4.098 | V1 (F p 98%) | C1 (Mo d 73% and F p 25%) | 0.0003, 0.0006, 0.0000 | 0.0003 | 0.0006 | 0.0000 | forbidden |
| 4.103 | V2 (F p 99%) | C1 (Mo d 73% and F p 25%) | 0.0000, 0.0000, 0.0000 | 0.0000 | 0.0000 | 0.0000 | forbidden |
| 4.139 | V1 (F p 98%) | C2 (Mo d 74% and F p 25%) | 0.0000, 0.0000, 0.0000 | 0.0000 | 0.0000 | 0.0000 | forbidden |
| 4.143 | V2 (F p 99%) | C2 (Mo d 74% and F p 25%) | 0.0005, 0.0006, 0.0002 | 0.0006 | 0.0006 | 0.0003 | forbidden |
| 4.158 | V1 (F p 98%) | C3 (Mo d 72% and F p 27%) | 0.0003, 0.0001, 0.0000 | 0.0003 | 0.0001 | 0.0000 | forbidden |
| 4.163 | V2 (F p 99%) | C3 (Mo d 72% and F p 27%) | 0.0000, 0.0000, 0.0000 | 0.0000 | 0.0000 | 0.0000 | forbidden |
| 4.169 | V1 (F p 98%) | C4 (Mo d 72% and F p 27%) | 0.0000, 0.0000, 0.0000 | 0.0000 | 0.0000 | 0.0000 | forbidden |
| 4.174 | V2 (F p 99%) | C4 (Mo d 72% and F p 27%) | 0.0004, 0.0009, 0.0001 | 0.0004 | 0.0010 | 0.0001 | weak |
| 4.179 | V1 (F p 98%) | C5 (Mo d 71% and F p 28%) | 0.0000, 0.0000, 0.0000 | 0.0000 | 0.0000 | 0.0000 | forbidden |
| 4.184 | V2 (F p 99%) | C5 (Mo d 71% and F p 28%) | 0.0002, 0.0008, 0.0002 | 0.0002 | 0.0008 | 0.0002 | forbidden |
| 4.185 | V1 (F p 98%) | C6 (Mo d 72% and F p 27%) | 0.0022, 0.0003, 0.0010 | 0.0024 | 0.0003 | 0.0011 | weak |
| 4.190 | V2 (F p 99%) | C6 (Mo d 72% and F p 27%) | 0.0000, 0.0000, 0.0000 | 0.0000 | 0.0000 | 0.0000 | forbidden |

The lowest transition, at (0.4, 0, 0), goes from F p 99% to Mo d 74% and F p 25%. It is weak, with f = 0.003 along x. None of the transitions listed is allowed.

#### The spectrum

These are rows of VASP's imaginary part, every 0.1 eV and then every 0.5, on the 5×3×2 mesh, from just under the gap, before any shift.

```
  frequency dependent IMAGINARY DIELECTRIC FUNCTION (independent particle, no local field effects) density-density
     E(ev)      X         Y         Z
    3.800000    0.000002    0.000002    0.000001
    3.900000    0.000346    0.000332    0.000146
    4.000000    0.010264    0.011734    0.006143
    4.100000    0.058908    0.083642    0.051182
    4.200000    0.101666    0.161724    0.131297
    4.300000    0.147931    0.164361    0.315911
    4.400000    0.269714    0.234159    0.524326
    4.500000    0.382220    0.342413    0.577405
    4.600000    0.543670    0.512856    0.688638
    4.700000    0.840367    0.940777    0.896529
    4.800000    1.284779    1.314602    1.330900
    4.900000    1.658045    1.550851    1.694796
    5.000000    2.465991    2.223617    2.315913
    5.100000    4.609494    4.400361    4.606070
    5.200000    8.399492    8.016278    8.474868
    5.300000   11.219917   10.611039   10.722595
    5.400000   11.160419   11.164168   10.124160
    5.500000    8.539457   10.104632    8.181232
    5.600000    5.677091    7.053077    6.056408
    5.700000    3.763278    4.006203    3.931151
    5.800000    2.832983    2.173287    2.645090
    5.900000    2.352040    1.946064    2.390761
    6.000000    2.671943    2.403904    2.734482
    6.100000    3.438917    2.787105    3.428639
    6.200000    3.806460    3.146822    3.690366
    6.300000    3.082563    3.140768    2.875235
    6.400000    2.012578    2.188984    1.858264
    6.500000    1.110975    1.009464    1.115238
    6.600000    0.477485    0.299570    0.522086
    6.700000    0.127937    0.064300    0.153112
    6.800000    0.029082    0.014774    0.032325
    6.900000    0.016001    0.011672    0.014597
    7.000000    0.026940    0.029448    0.023680
    7.100000    0.050149    0.065070    0.047706
    7.200000    0.063497    0.084768    0.059267
    7.300000    0.047543    0.061787    0.044277
    7.400000    0.020617    0.025293    0.020123
    7.500000    0.009940    0.010928    0.010052
    7.600000    0.017824    0.019155    0.017395
    7.700000    0.020366    0.032453    0.023244
    7.800000    0.018619    0.042198    0.022773
    7.900000    0.018704    0.044797    0.023295
    8.000000    0.017203    0.037350    0.020866
    8.100000    0.012910    0.024762    0.014660
    8.200000    0.008254    0.014013    0.009290
    8.300000    0.010019    0.034498    0.013598
    8.400000    0.058217    0.198368    0.047017
    8.500000    0.129280    0.406507    0.073363
    8.600000    0.279618    0.793769    0.310516
    8.700000    0.554655    1.214945    1.339551
    8.800000    0.577131    1.004458    1.293812
    8.900000    0.509300    0.714741    0.442728
    9.000000    0.682780    0.829594    0.359032
    9.100000    0.749041    0.930904    0.523012
    9.200000    0.567617    0.820353    0.650193
    9.300000    0.552683    0.768104    0.751992
    9.400000    0.752759    0.789414    0.845441
    9.500000    1.021885    0.840255    0.915964
    9.600000    1.160771    0.950927    1.103159
    9.700000    1.232456    1.175942    1.378397
    9.800000    1.346144    1.443905    1.601578
    9.900000    1.987423    2.016744    2.247279
   10.000000    3.763357    3.460558    3.726358
   10.100000    5.898499    5.645621    5.369861
   10.200000    6.710096    6.983549    6.162590
   10.300000    6.473199    6.452438    5.555609
   10.400000    6.288438    5.780612    5.418137
   10.500000    5.588710    4.795751    5.601609
   10.600000    4.478258    3.777206    4.824240
   10.700000    3.910382    3.573865    3.871677
   10.800000    4.030696    3.740015    3.583595
   10.900000    4.052511    3.523543    3.782327
   11.000000    3.452114    3.324257    3.566001
   11.100000    3.095678    3.254853    3.280908
   11.200000    2.651743    2.866297    2.495615
   11.300000    1.876468    1.775836    1.541411
   11.400000    1.390319    0.880751    1.014100
   11.500000    1.072994    0.607529    0.769392
   11.600000    0.944301    0.604733    0.867769
   11.700000    0.883330    0.630977    0.905075
   11.800000    0.824312    0.674878    0.791858
   11.900000    0.842064    0.694982    0.812426
   12.000000    0.955033    0.738109    0.934024
   12.100000    0.934992    0.781611    1.013584
   12.200000    0.842999    0.789949    1.037827
   12.300000    0.774751    0.767874    0.955739
   12.400000    0.732131    0.724040    0.840526
   12.500000    0.770953    0.863159    0.913816
   12.600000    0.824533    1.038982    1.002411
   12.700000    0.892222    1.158203    1.055776
   12.800000    1.040514    1.228217    1.047889
   12.900000    0.990741    1.229015    1.082166
   13.000000    0.809736    1.205660    1.126142
   13.100000    0.757459    1.065308    1.160664
   13.200000    0.840517    0.997077    1.066963
   13.300000    0.862994    0.992686    0.997723
   13.400000    0.782532    0.889808    0.952141
   13.500000    0.781474    0.848067    0.799950
   13.600000    0.730904    0.783030    0.725862
   13.700000    0.755708    0.763181    0.701116
   13.800000    0.716035    0.744992    0.660418
   13.900000    0.582464    0.678973    0.728189
   14.000000    0.543573    0.636553    0.801192
   14.500000    0.588644    0.625056    0.656049
   15.000000    0.676207    0.645794    0.587703
   15.500000    0.649965    0.643851    0.634710
   16.000000    0.639458    0.632745    0.620667
   16.500000    0.637486    0.632465    0.608119
   17.000000    0.775481    0.793630    0.766362
   17.500000    0.689587    0.683718    0.658572
   18.000000    0.699838    0.649505    0.737902
   18.500000    0.827889    0.815277    0.798749
   19.000000    0.805853    0.722257    0.732040
   19.500000    0.836486    0.753888    0.770040
   20.000000    0.848059    0.783824    0.774713
   20.500000    0.731579    0.779459    0.772357
   21.000000    0.887701    0.868714    0.904524
   21.500000    0.920322    1.002722    0.977290
   22.000000    1.089514    1.117702    1.121214
   22.500000    1.227547    1.269181    1.181349
   23.000000    1.101908    1.250209    1.108223
   23.500000    0.984919    1.065612    1.032020
```

Every transition under 30 eV was moved up by the 1.327 eV that brings the gap to HSE06's, with its dipole kept, and ε₁ was found again. That takes the mean static permittivity from 2.96 to 2.69, with principal values from 2.67 to 2.71.

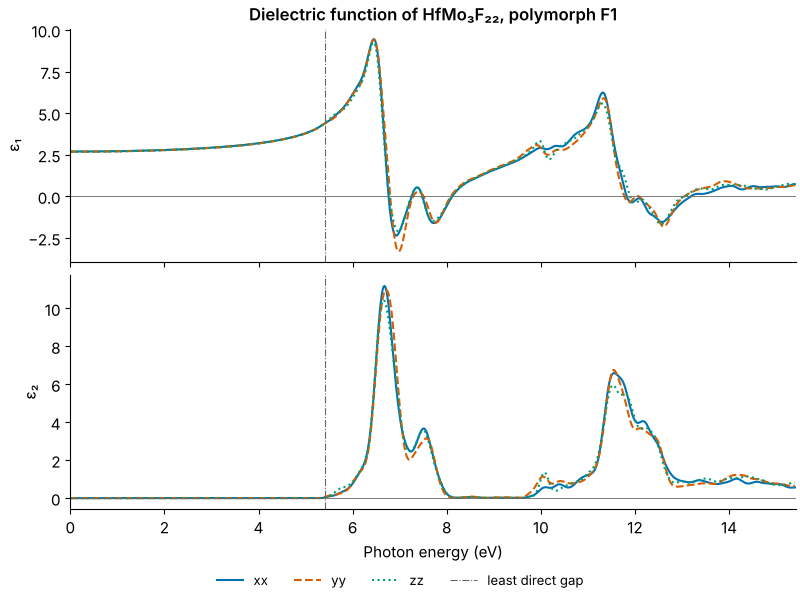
The real (top) and imaginary (bottom) diagonal parts of the dielectric tensor from independent transitions in r²SCAN+rVV10, moved up by 1.33 eV to HSE06's gap, smoothed by 0.05 eV.

The table gives the tensor that results, in the axes above, each value as a mean over 0.02 eV. The complex index is n + ik = √ε, the absorption coefficient is α = 4πk/λ, and the reflectance face on is |(√ε − 1)/(√ε + 1)|². In the table n, k and α are those of the mean of the tensor's diagonal, and R is the mean over its three principal polarisations.

| Energy (eV) | ε₁ xx | ε₁ yy | ε₁ zz | ε₁ xy | ε₁ xz | ε₁ yz | ε₂ xx | ε₂ yy | ε₂ zz | ε₂ xy | ε₂ xz | ε₂ yz | n | k | α (1/µm) | R (%) |
| --- | --- | --- | --- | --- | --- | --- | --- | --- | --- | --- | --- | --- | --- | --- | --- | --- |
| 0.0 | 2.70 | 2.69 | 2.69 | -0.02 | 0.00 | 0.01 | 0.00 | 0.00 | 0.00 | 0.00 | 0.00 | 0.00 | 1.640 | 0.000 | 0.00 | 5.9 |
| 0.5 | 2.70 | 2.69 | 2.69 | -0.02 | 0.00 | 0.01 | 0.00 | 0.00 | 0.00 | 0.00 | 0.00 | 0.00 | 1.641 | 0.000 | 0.00 | 5.9 |
| 1.0 | 2.72 | 2.71 | 2.71 | -0.02 | 0.00 | 0.01 | 0.00 | 0.00 | 0.00 | 0.00 | 0.00 | 0.00 | 1.646 | 0.000 | 0.00 | 6.0 |
| 1.5 | 2.74 | 2.73 | 2.73 | -0.02 | 0.00 | 0.01 | 0.00 | 0.00 | 0.00 | 0.00 | 0.00 | 0.00 | 1.655 | 0.000 | 0.00 | 6.1 |
| 2.0 | 2.79 | 2.78 | 2.78 | -0.02 | 0.00 | 0.01 | 0.00 | 0.00 | 0.00 | 0.00 | 0.00 | 0.00 | 1.667 | 0.000 | 0.00 | 6.3 |
| 2.5 | 2.85 | 2.84 | 2.84 | -0.02 | 0.00 | 0.01 | 0.00 | 0.00 | 0.00 | 0.00 | 0.00 | 0.00 | 1.685 | 0.000 | 0.00 | 6.5 |
| 3.0 | 2.93 | 2.92 | 2.92 | -0.02 | 0.00 | 0.01 | 0.00 | 0.00 | 0.00 | 0.00 | 0.00 | 0.00 | 1.708 | 0.000 | 0.00 | 6.8 |
| 3.5 | 3.04 | 3.03 | 3.03 | -0.02 | 0.00 | 0.01 | 0.00 | 0.00 | 0.00 | 0.00 | 0.00 | 0.00 | 1.740 | 0.000 | 0.00 | 7.3 |
| 4.0 | 3.19 | 3.18 | 3.18 | -0.02 | 0.00 | 0.01 | 0.00 | 0.00 | 0.00 | 0.00 | 0.00 | 0.00 | 1.784 | 0.000 | 0.00 | 7.9 |
| 4.5 | 3.42 | 3.41 | 3.41 | -0.02 | 0.00 | 0.01 | 0.00 | 0.00 | 0.00 | 0.00 | 0.00 | 0.00 | 1.848 | 0.000 | 0.00 | 8.9 |
| 4.6 | 3.48 | 3.47 | 3.47 | -0.02 | 0.00 | 0.01 | 0.00 | 0.00 | 0.00 | 0.00 | 0.00 | 0.00 | 1.864 | 0.000 | 0.00 | 9.1 |
| 4.7 | 3.55 | 3.53 | 3.54 | -0.02 | 0.00 | 0.01 | 0.00 | 0.00 | 0.00 | 0.00 | 0.00 | 0.00 | 1.881 | 0.000 | 0.00 | 9.4 |
| 4.8 | 3.62 | 3.61 | 3.61 | -0.01 | 0.00 | 0.01 | 0.00 | 0.00 | 0.00 | 0.00 | 0.00 | 0.00 | 1.901 | 0.000 | 0.00 | 9.6 |
| 4.9 | 3.70 | 3.69 | 3.70 | -0.01 | 0.00 | 0.01 | 0.00 | 0.00 | 0.00 | 0.00 | 0.00 | 0.00 | 1.922 | 0.000 | 0.00 | 10.0 |
| 5.0 | 3.79 | 3.78 | 3.79 | -0.01 | 0.00 | 0.01 | 0.00 | 0.00 | 0.00 | 0.00 | 0.00 | 0.00 | 1.946 | 0.000 | 0.00 | 10.3 |
| 5.1 | 3.90 | 3.89 | 3.90 | -0.01 | -0.01 | 0.02 | 0.00 | 0.00 | 0.00 | 0.00 | 0.00 | 0.00 | 1.974 | 0.000 | 0.00 | 10.7 |
| 5.2 | 4.02 | 4.01 | 4.03 | 0.00 | -0.01 | 0.02 | 0.00 | 0.00 | 0.00 | 0.00 | 0.00 | 0.00 | 2.006 | 0.000 | 0.00 | 11.2 |
| 5.3 | 4.18 | 4.17 | 4.19 | 0.01 | -0.01 | 0.02 | 0.00 | 0.00 | 0.00 | 0.00 | 0.00 | 0.00 | 2.045 | 0.000 | 0.00 | 11.8 |
| 5.4 | 4.37 | 4.37 | 4.40 | 0.02 | -0.01 | 0.02 | 0.00 | 0.00 | 0.00 | 0.00 | 0.00 | 0.00 | 2.093 | 0.000 | 0.00 | 12.5 |
| 5.5 | 4.54 | 4.52 | 4.63 | -0.01 | -0.01 | 0.04 | 0.09 | 0.15 | 0.11 | 0.05 | -0.01 | -0.01 | 2.137 | 0.027 | 1.52 | 13.1 |
| 5.6 | 4.77 | 4.69 | 4.90 | -0.02 | 0.00 | 0.06 | 0.13 | 0.16 | 0.25 | 0.03 | -0.01 | 0.03 | 2.188 | 0.041 | 2.34 | 13.9 |
| 5.7 | 5.04 | 4.97 | 5.06 | 0.00 | -0.01 | 0.01 | 0.23 | 0.21 | 0.49 | 0.03 | 0.01 | 0.07 | 2.242 | 0.069 | 3.99 | 14.7 |
| 5.8 | 5.31 | 5.27 | 5.20 | -0.03 | -0.02 | -0.02 | 0.35 | 0.32 | 0.56 | 0.06 | 0.00 | 0.03 | 2.295 | 0.089 | 5.24 | 15.5 |
| 5.9 | 5.68 | 5.68 | 5.50 | -0.05 | -0.03 | -0.01 | 0.49 | 0.44 | 0.65 | 0.02 | 0.00 | 0.01 | 2.373 | 0.111 | 6.66 | 16.7 |
| 6.0 | 6.14 | 6.16 | 5.92 | 0.00 | -0.04 | -0.02 | 0.74 | 0.81 | 0.82 | 0.00 | -0.01 | 0.00 | 2.470 | 0.160 | 9.70 | 18.1 |
| 6.1 | 6.60 | 6.45 | 6.41 | 0.04 | -0.03 | -0.01 | 1.16 | 1.24 | 1.21 | 0.03 | -0.03 | -0.01 | 2.558 | 0.235 | 14.54 | 19.5 |
| 6.2 | 7.08 | 6.89 | 6.84 | 0.07 | -0.04 | -0.03 | 1.56 | 1.48 | 1.61 | 0.11 | 0.00 | -0.01 | 2.650 | 0.292 | 18.38 | 20.9 |
| 6.3 | 8.06 | 7.92 | 7.77 | 0.01 | -0.09 | -0.10 | 2.15 | 1.95 | 2.05 | 0.27 | -0.03 | -0.10 | 2.836 | 0.361 | 23.06 | 23.6 |
| 6.4 | 9.33 | 9.33 | 9.22 | -0.26 | -0.08 | 0.07 | 3.85 | 3.62 | 3.77 | 0.28 | -0.14 | -0.31 | 3.108 | 0.603 | 39.10 | 27.9 |
| 6.5 | 9.55 | 9.49 | 9.26 | -0.36 | 0.05 | 0.44 | 7.31 | 6.99 | 7.40 | 0.07 | -0.13 | -0.12 | 3.265 | 1.108 | 72.97 | 32.8 |
| 6.6 | 6.72 | 7.03 | 6.02 | -0.38 | 0.02 | 0.25 | 10.72 | 10.12 | 10.47 | -0.11 | -0.10 | 0.24 | 3.077 | 1.696 | 113.43 | 36.9 |
| 6.7 | 2.27 | 3.40 | 2.06 | -0.15 | 0.10 | 0.21 | 11.47 | 11.17 | 10.44 | -0.28 | -0.07 | 0.16 | 2.636 | 2.091 | 142.03 | 40.1 |
| 6.8 | -1.32 | -0.17 | -0.59 | -0.02 | -0.02 | 0.14 | 9.35 | 10.57 | 8.74 | -0.15 | -0.01 | 0.42 | 2.108 | 2.266 | 156.20 | 43.1 |
| 6.9 | -2.50 | -2.98 | -1.92 | -0.06 | 0.03 | -0.24 | 6.40 | 7.99 | 6.66 | -0.08 | -0.18 | 0.36 | 1.576 | 2.225 | 155.60 | 45.5 |
| 7.0 | -2.15 | -3.47 | -2.22 | -0.07 | 0.17 | -0.22 | 4.18 | 4.76 | 4.47 | -0.13 | -0.09 | 0.03 | 1.133 | 1.973 | 140.01 | 46.1 |
| 7.1 | -1.29 | -2.30 | -1.38 | -0.02 | 0.15 | -0.07 | 3.02 | 2.51 | 2.88 | -0.12 | -0.03 | 0.07 | 0.895 | 1.568 | 112.81 | 41.1 |
| 7.2 | -0.47 | -0.69 | -0.30 | 0.01 | 0.19 | -0.17 | 2.43 | 1.90 | 2.39 | -0.11 | 0.03 | 0.07 | 0.950 | 1.178 | 85.97 | 27.2 |
| 7.3 | 0.42 | 0.16 | 0.42 | 0.03 | 0.10 | -0.12 | 2.51 | 2.28 | 2.60 | -0.08 | 0.12 | -0.06 | 1.187 | 1.037 | 76.72 | 19.1 |
| 7.4 | 0.63 | 0.31 | 0.57 | 0.05 | 0.02 | 0.01 | 3.23 | 2.69 | 3.23 | -0.06 | 0.11 | 0.01 | 1.340 | 1.138 | 85.33 | 20.9 |
| 7.5 | -0.10 | 0.12 | -0.21 | 0.06 | -0.05 | -0.14 | 3.80 | 3.05 | 3.73 | -0.01 | 0.06 | 0.11 | 1.316 | 1.340 | 101.86 | 26.4 |
| 7.6 | -1.23 | -0.62 | -1.24 | 0.04 | 0.00 | -0.19 | 3.36 | 3.23 | 3.16 | 0.04 | -0.04 | -0.13 | 1.090 | 1.490 | 114.79 | 33.9 |
| 7.7 | -1.65 | -1.51 | -1.53 | -0.03 | 0.08 | 0.05 | 2.29 | 2.52 | 2.11 | 0.05 | 0.00 | -0.13 | 0.781 | 1.475 | 115.13 | 41.7 |
| 7.8 | -1.53 | -1.63 | -1.34 | -0.03 | 0.05 | 0.04 | 1.34 | 1.31 | 1.30 | 0.01 | 0.08 | 0.01 | 0.497 | 1.322 | 104.50 | 50.1 |
| 7.9 | -1.11 | -1.06 | -1.01 | -0.04 | -0.03 | -0.01 | 0.63 | 0.44 | 0.67 | 0.02 | 0.05 | 0.02 | 0.271 | 1.066 | 85.35 | 60.9 |
| 8.0 | -0.57 | -0.40 | -0.52 | -0.05 | 0.00 | -0.03 | 0.19 | 0.10 | 0.23 | 0.00 | -0.01 | 0.01 | 0.122 | 0.715 | 57.98 | 73.1 |
| 8.1 | -0.05 | 0.08 | -0.03 | -0.05 | 0.01 | -0.03 | 0.04 | 0.02 | 0.05 | 0.00 | 0.01 | 0.00 | 0.136 | 0.140 | 11.52 | 55.9 |
| 8.2 | 0.31 | 0.42 | 0.34 | -0.04 | 0.01 | -0.02 | 0.02 | 0.01 | 0.02 | 0.00 | 0.00 | 0.00 | 0.599 | 0.012 | 0.98 | 6.6 |
| 8.3 | 0.59 | 0.68 | 0.62 | -0.05 | 0.01 | -0.03 | 0.02 | 0.02 | 0.02 | 0.00 | 0.00 | 0.00 | 0.793 | 0.014 | 1.14 | 1.4 |
| 8.4 | 0.80 | 0.88 | 0.83 | -0.05 | 0.02 | -0.02 | 0.04 | 0.05 | 0.04 | 0.01 | 0.00 | -0.01 | 0.914 | 0.025 | 2.15 | 0.3 |
| 8.5 | 0.95 | 1.02 | 0.98 | -0.06 | 0.02 | -0.02 | 0.06 | 0.08 | 0.06 | 0.01 | 0.00 | -0.01 | 0.993 | 0.034 | 2.96 | 0.1 |
| 8.6 | 1.07 | 1.13 | 1.10 | -0.07 | 0.02 | -0.02 | 0.05 | 0.07 | 0.05 | 0.01 | 0.00 | 0.00 | 1.051 | 0.028 | 2.43 | 0.1 |
| 8.7 | 1.20 | 1.26 | 1.23 | -0.08 | 0.03 | -0.02 | 0.03 | 0.03 | 0.03 | 0.00 | 0.00 | 0.00 | 1.109 | 0.013 | 1.17 | 0.3 |
| 8.8 | 1.34 | 1.40 | 1.37 | -0.08 | 0.03 | -0.02 | 0.01 | 0.01 | 0.01 | 0.00 | 0.00 | 0.00 | 1.172 | 0.005 | 0.42 | 0.6 |
| 8.9 | 1.47 | 1.54 | 1.51 | -0.09 | 0.03 | -0.03 | 0.02 | 0.02 | 0.01 | 0.00 | 0.01 | 0.00 | 1.228 | 0.006 | 0.56 | 1.1 |
| 9.0 | 1.59 | 1.67 | 1.62 | -0.10 | 0.03 | -0.03 | 0.02 | 0.03 | 0.02 | 0.00 | 0.01 | -0.01 | 1.274 | 0.009 | 0.86 | 1.5 |
| 9.1 | 1.69 | 1.78 | 1.73 | -0.11 | 0.03 | -0.03 | 0.02 | 0.04 | 0.02 | 0.00 | 0.01 | -0.01 | 1.316 | 0.010 | 0.96 | 1.9 |
| 9.2 | 1.80 | 1.88 | 1.84 | -0.12 | 0.03 | -0.03 | 0.02 | 0.04 | 0.02 | 0.00 | 0.00 | -0.01 | 1.357 | 0.011 | 0.99 | 2.3 |
| 9.3 | 1.91 | 1.99 | 1.95 | -0.13 | 0.04 | -0.02 | 0.02 | 0.04 | 0.02 | 0.00 | 0.00 | -0.01 | 1.396 | 0.010 | 0.90 | 2.7 |
| 9.4 | 2.02 | 2.12 | 2.06 | -0.15 | 0.04 | -0.03 | 0.01 | 0.03 | 0.02 | 0.00 | 0.00 | 0.00 | 1.438 | 0.007 | 0.65 | 3.2 |
| 9.5 | 2.15 | 2.28 | 2.19 | -0.18 | 0.05 | -0.04 | 0.01 | 0.02 | 0.01 | 0.00 | 0.00 | 0.00 | 1.485 | 0.004 | 0.39 | 3.8 |
| 9.6 | 2.29 | 2.49 | 2.35 | -0.23 | 0.07 | -0.06 | 0.01 | 0.02 | 0.01 | 0.00 | 0.00 | -0.01 | 1.542 | 0.004 | 0.41 | 4.5 |
| 9.7 | 2.47 | 2.76 | 2.54 | -0.33 | 0.10 | -0.08 | 0.04 | 0.14 | 0.04 | -0.03 | 0.01 | -0.04 | 1.609 | 0.022 | 2.15 | 5.5 |
| 9.8 | 2.64 | 2.94 | 2.76 | -0.41 | 0.12 | -0.06 | 0.11 | 0.35 | 0.07 | -0.15 | 0.05 | -0.10 | 1.667 | 0.053 | 5.24 | 6.3 |
| 9.9 | 2.84 | 3.13 | 3.18 | -0.47 | 0.13 | 0.02 | 0.22 | 0.66 | 0.19 | -0.35 | 0.10 | -0.15 | 1.749 | 0.102 | 10.21 | 7.6 |
| 10.0 | 2.94 | 2.95 | 3.47 | -0.30 | 0.08 | 0.17 | 0.48 | 1.14 | 1.03 | -0.65 | 0.17 | -0.02 | 1.784 | 0.248 | 25.17 | 8.9 |
| 10.1 | 2.82 | 2.49 | 2.41 | 0.09 | 0.01 | -0.05 | 0.60 | 1.11 | 1.51 | -0.64 | 0.17 | 0.16 | 1.637 | 0.328 | 33.59 | 8.0 |
| 10.2 | 2.87 | 2.52 | 2.15 | 0.14 | -0.01 | -0.18 | 0.51 | 0.75 | 0.59 | -0.39 | 0.14 | -0.05 | 1.598 | 0.193 | 19.98 | 6.0 |
| 10.3 | 3.06 | 2.79 | 2.67 | 0.08 | -0.02 | -0.08 | 0.62 | 0.78 | 0.34 | -0.45 | 0.15 | -0.17 | 1.695 | 0.172 | 17.92 | 7.3 |
| 10.4 | 3.00 | 2.80 | 3.01 | 0.31 | -0.08 | 0.03 | 0.77 | 0.93 | 0.47 | -0.49 | 0.16 | -0.16 | 1.726 | 0.210 | 22.11 | 8.0 |
| 10.5 | 3.02 | 2.78 | 3.16 | 0.41 | -0.12 | 0.05 | 0.61 | 0.86 | 0.62 | -0.23 | 0.09 | -0.12 | 1.741 | 0.200 | 21.25 | 8.0 |
| 10.6 | 3.32 | 2.95 | 3.30 | 0.30 | -0.11 | 0.11 | 0.54 | 0.77 | 0.72 | -0.12 | 0.05 | -0.13 | 1.796 | 0.188 | 20.25 | 8.6 |
| 10.7 | 3.67 | 3.17 | 3.45 | 0.25 | -0.09 | 0.17 | 0.68 | 0.78 | 0.82 | -0.11 | 0.04 | -0.04 | 1.863 | 0.204 | 22.10 | 9.6 |
| 10.8 | 3.87 | 3.42 | 3.64 | 0.23 | -0.10 | 0.14 | 0.96 | 0.82 | 0.89 | -0.09 | 0.04 | 0.05 | 1.923 | 0.232 | 25.38 | 10.5 |
| 10.9 | 3.99 | 3.72 | 3.94 | 0.22 | -0.09 | 0.07 | 1.13 | 0.92 | 1.04 | -0.09 | 0.01 | 0.09 | 1.988 | 0.259 | 28.61 | 11.6 |
| 11.0 | 4.20 | 4.10 | 4.22 | 0.23 | -0.06 | 0.00 | 1.22 | 1.10 | 1.31 | -0.07 | 0.00 | 0.06 | 2.064 | 0.292 | 32.60 | 12.9 |
| 11.1 | 4.65 | 4.51 | 4.53 | 0.20 | -0.04 | 0.01 | 1.30 | 1.37 | 1.54 | -0.06 | 0.02 | 0.02 | 2.161 | 0.324 | 36.50 | 14.4 |
| 11.2 | 5.54 | 5.17 | 5.19 | 0.19 | -0.04 | -0.01 | 1.72 | 1.80 | 2.00 | -0.15 | 0.05 | 0.05 | 2.336 | 0.394 | 44.71 | 17.2 |
| 11.3 | 6.39 | 5.93 | 5.71 | 0.41 | -0.10 | -0.09 | 3.19 | 2.99 | 3.27 | -0.24 | 0.10 | 0.01 | 2.529 | 0.623 | 71.32 | 21.3 |
| 11.4 | 5.91 | 5.83 | 5.24 | 0.63 | -0.20 | -0.07 | 5.40 | 5.05 | 4.96 | 0.08 | 0.07 | -0.19 | 2.579 | 0.996 | 115.13 | 25.3 |
| 11.5 | 4.05 | 4.03 | 3.69 | 0.46 | -0.27 | 0.25 | 6.62 | 6.80 | 6.08 | 0.35 | -0.08 | -0.16 | 2.399 | 1.354 | 157.84 | 28.3 |
| 11.6 | 2.43 | 1.81 | 2.11 | 0.34 | -0.17 | 0.19 | 6.56 | 6.68 | 5.77 | 0.48 | -0.24 | 0.20 | 2.098 | 1.511 | 177.62 | 29.3 |
| 11.7 | 1.36 | 0.66 | 1.73 | 0.01 | 0.05 | -0.11 | 6.34 | 5.95 | 5.35 | 0.66 | -0.23 | 0.11 | 1.905 | 1.542 | 182.91 | 29.5 |
| 11.8 | 0.14 | -0.25 | 1.00 | -0.38 | 0.06 | -0.04 | 5.85 | 5.09 | 5.61 | 0.35 | -0.02 | -0.14 | 1.706 | 1.616 | 193.31 | 31.4 |
| 11.9 | -0.43 | -0.40 | -0.11 | -0.25 | -0.09 | 0.18 | 4.74 | 3.99 | 5.10 | -0.01 | -0.08 | -0.10 | 1.466 | 1.571 | 189.47 | 31.5 |
| 12.0 | -0.26 | 0.03 | -0.49 | -0.06 | -0.04 | 0.24 | 3.99 | 3.55 | 4.11 | 0.00 | -0.15 | 0.12 | 1.351 | 1.437 | 174.83 | 28.8 |
| 12.1 | -0.04 | 0.01 | -0.19 | -0.03 | -0.02 | 0.07 | 3.97 | 3.73 | 3.58 | 0.03 | -0.21 | 0.29 | 1.358 | 1.384 | 169.76 | 27.4 |
| 12.2 | -0.48 | -0.35 | -0.20 | -0.01 | 0.14 | -0.17 | 4.12 | 3.60 | 3.76 | 0.07 | -0.32 | 0.29 | 1.322 | 1.446 | 178.85 | 29.2 |
| 12.3 | -1.07 | -0.57 | -0.66 | -0.08 | 0.44 | -0.37 | 3.64 | 3.38 | 3.62 | 0.10 | -0.14 | -0.01 | 1.196 | 1.482 | 184.81 | 31.9 |
| 12.4 | -1.13 | -0.82 | -1.07 | -0.10 | 0.37 | -0.13 | 3.15 | 3.27 | 3.38 | 0.05 | 0.26 | -0.29 | 1.098 | 1.487 | 186.95 | 34.0 |
| 12.5 | -1.45 | -1.42 | -1.66 | -0.14 | 0.02 | 0.11 | 2.84 | 3.04 | 2.79 | -0.02 | 0.37 | -0.22 | 0.935 | 1.544 | 195.65 | 39.2 |
| 12.6 | -1.58 | -1.91 | -1.68 | -0.03 | -0.19 | 0.20 | 2.07 | 2.11 | 1.76 | -0.10 | 0.16 | -0.07 | 0.672 | 1.475 | 188.34 | 45.8 |
| 12.7 | -1.31 | -1.59 | -1.21 | 0.05 | -0.14 | 0.16 | 1.50 | 1.07 | 1.12 | -0.02 | -0.03 | 0.05 | 0.486 | 1.267 | 163.03 | 49.2 |
| 12.8 | -0.96 | -0.89 | -0.68 | 0.00 | -0.01 | 0.09 | 1.13 | 0.63 | 0.81 | 0.05 | -0.05 | 0.07 | 0.424 | 1.012 | 131.27 | 45.4 |
| 12.9 | -0.62 | -0.40 | -0.21 | -0.04 | -0.01 | 0.08 | 0.97 | 0.60 | 0.82 | 0.02 | 0.00 | 0.10 | 0.492 | 0.809 | 105.75 | 32.4 |
| 13.0 | -0.36 | -0.10 | -0.08 | -0.03 | -0.01 | 0.02 | 0.89 | 0.62 | 0.91 | -0.01 | 0.00 | 0.13 | 0.570 | 0.710 | 93.50 | 23.7 |
| 13.1 | -0.17 | 0.11 | 0.05 | 0.02 | -0.02 | -0.04 | 0.85 | 0.67 | 0.82 | 0.01 | 0.00 | 0.07 | 0.621 | 0.626 | 83.07 | 17.7 |
| 13.2 | 0.04 | 0.25 | 0.28 | -0.02 | -0.01 | -0.01 | 0.83 | 0.70 | 0.79 | 0.08 | -0.03 | 0.02 | 0.702 | 0.550 | 73.60 | 12.3 |
| 13.3 | 0.17 | 0.38 | 0.44 | -0.07 | 0.01 | 0.02 | 0.93 | 0.72 | 0.90 | 0.06 | -0.03 | 0.05 | 0.788 | 0.540 | 72.75 | 9.8 |
| 13.4 | 0.14 | 0.46 | 0.47 | -0.12 | 0.03 | 0.00 | 0.96 | 0.78 | 0.99 | 0.06 | -0.01 | 0.06 | 0.817 | 0.556 | 75.52 | 9.9 |
| 13.5 | 0.17 | 0.52 | 0.46 | -0.16 | 0.02 | 0.00 | 0.86 | 0.79 | 1.04 | -0.02 | -0.01 | 0.06 | 0.824 | 0.545 | 74.56 | 9.8 |
| 13.6 | 0.24 | 0.57 | 0.40 | -0.11 | 0.04 | -0.01 | 0.80 | 0.78 | 0.99 | -0.08 | 0.00 | 0.09 | 0.822 | 0.521 | 71.82 | 8.9 |
| 13.7 | 0.36 | 0.68 | 0.48 | -0.10 | 0.04 | -0.07 | 0.74 | 0.72 | 0.86 | -0.06 | 0.01 | 0.07 | 0.846 | 0.457 | 63.41 | 6.9 |
| 13.8 | 0.49 | 0.88 | 0.65 | -0.13 | 0.05 | -0.07 | 0.75 | 0.81 | 0.88 | -0.10 | 0.03 | 0.03 | 0.931 | 0.437 | 61.19 | 5.4 |
| 13.9 | 0.57 | 0.92 | 0.70 | -0.08 | 0.03 | -0.09 | 0.81 | 0.99 | 0.99 | -0.15 | 0.06 | 0.03 | 0.978 | 0.475 | 66.98 | 5.7 |
| 14.0 | 0.63 | 0.88 | 0.68 | -0.04 | -0.01 | -0.10 | 0.87 | 1.13 | 1.05 | -0.16 | 0.06 | -0.05 | 0.996 | 0.509 | 72.27 | 6.2 |
| 14.1 | 0.64 | 0.78 | 0.66 | 0.01 | -0.04 | -0.02 | 1.00 | 1.22 | 1.05 | -0.12 | 0.03 | -0.09 | 0.997 | 0.548 | 78.31 | 7.0 |
| 14.2 | 0.46 | 0.67 | 0.67 | -0.08 | 0.00 | 0.06 | 1.03 | 1.23 | 1.07 | -0.10 | -0.01 | -0.05 | 0.965 | 0.576 | 82.91 | 8.1 |
| 14.3 | 0.40 | 0.56 | 0.66 | -0.05 | 0.02 | 0.06 | 0.85 | 1.22 | 1.11 | -0.26 | 0.05 | 0.03 | 0.931 | 0.569 | 82.53 | 8.4 |
| 14.4 | 0.53 | 0.46 | 0.58 | 0.12 | -0.02 | 0.00 | 0.75 | 1.11 | 1.16 | -0.27 | 0.06 | 0.05 | 0.910 | 0.551 | 80.46 | 7.9 |
| 14.5 | 0.64 | 0.50 | 0.48 | 0.23 | -0.05 | -0.02 | 0.81 | 1.00 | 1.10 | -0.14 | 0.04 | 0.03 | 0.909 | 0.534 | 78.49 | 7.9 |
| 14.6 | 0.57 | 0.49 | 0.47 | 0.13 | -0.03 | -0.03 | 0.89 | 1.01 | 1.01 | -0.03 | 0.00 | 0.02 | 0.897 | 0.541 | 80.10 | 7.9 |
| 14.7 | 0.55 | 0.45 | 0.43 | 0.14 | -0.03 | -0.03 | 0.80 | 0.92 | 0.97 | -0.10 | 0.03 | 0.00 | 0.863 | 0.518 | 77.11 | 7.8 |
| 14.8 | 0.58 | 0.49 | 0.40 | 0.20 | -0.04 | -0.02 | 0.79 | 0.86 | 0.84 | 0.01 | 0.00 | -0.01 | 0.852 | 0.487 | 73.04 | 7.5 |
| 14.9 | 0.58 | 0.50 | 0.50 | 0.11 | -0.02 | -0.01 | 0.74 | 0.79 | 0.73 | 0.05 | 0.00 | -0.02 | 0.850 | 0.444 | 67.06 | 6.2 |
| 15.0 | 0.63 | 0.56 | 0.56 | 0.09 | -0.03 | 0.01 | 0.74 | 0.76 | 0.71 | 0.04 | 0.00 | -0.03 | 0.873 | 0.422 | 64.22 | 5.4 |
| 15.1 | 0.57 | 0.57 | 0.64 | 0.05 | -0.02 | 0.05 | 0.75 | 0.76 | 0.67 | 0.04 | -0.01 | -0.01 | 0.874 | 0.414 | 63.42 | 5.2 |
| 15.2 | 0.55 | 0.57 | 0.75 | 0.04 | -0.01 | 0.06 | 0.62 | 0.70 | 0.70 | 0.03 | 0.00 | 0.03 | 0.877 | 0.383 | 58.93 | 4.6 |
| 15.3 | 0.67 | 0.63 | 0.76 | 0.02 | -0.02 | 0.04 | 0.54 | 0.64 | 0.79 | 0.00 | -0.01 | 0.07 | 0.904 | 0.363 | 56.31 | 3.8 |
| 15.4 | 0.75 | 0.69 | 0.71 | 0.04 | -0.01 | -0.01 | 0.57 | 0.65 | 0.82 | -0.02 | -0.02 | 0.06 | 0.922 | 0.368 | 57.37 | 3.7 |
| 15.5 | 0.79 | 0.69 | 0.65 | 0.04 | 0.00 | -0.01 | 0.57 | 0.67 | 0.79 | 0.00 | -0.01 | 0.05 | 0.920 | 0.365 | 57.41 | 3.7 |
| 16.0 | 0.94 | 0.79 | 0.74 | 0.05 | 0.00 | -0.03 | 0.61 | 0.59 | 0.60 | 0.02 | 0.00 | -0.01 | 0.960 | 0.311 | 50.48 | 2.6 |
| 16.5 | 0.91 | 0.89 | 0.87 | -0.02 | 0.01 | 0.00 | 0.65 | 0.55 | 0.53 | 0.06 | -0.01 | -0.01 | 0.987 | 0.293 | 49.00 | 2.2 |
| 17.0 | 1.00 | 0.98 | 1.00 | 0.00 | 0.00 | -0.03 | 0.63 | 0.56 | 0.65 | 0.03 | -0.01 | 0.00 | 1.039 | 0.297 | 51.10 | 2.1 |
| 17.5 | 1.06 | 1.03 | 1.00 | -0.02 | -0.01 | -0.01 | 0.64 | 0.67 | 0.58 | 0.00 | 0.01 | 0.01 | 1.057 | 0.297 | 52.76 | 2.1 |
| 18.0 | 1.13 | 1.13 | 1.16 | 0.02 | 0.01 | -0.02 | 0.74 | 0.70 | 0.69 | -0.03 | -0.02 | 0.03 | 1.115 | 0.319 | 58.18 | 2.5 |
| 18.5 | 0.99 | 1.01 | 1.00 | 0.03 | 0.01 | 0.00 | 0.70 | 0.67 | 0.67 | -0.01 | 0.01 | 0.00 | 1.053 | 0.323 | 60.63 | 2.5 |
| 19.0 | 1.13 | 1.07 | 1.13 | 0.01 | -0.02 | 0.02 | 0.71 | 0.65 | 0.70 | -0.02 | 0.02 | -0.01 | 1.099 | 0.313 | 60.22 | 2.4 |
| 19.5 | 1.15 | 1.21 | 1.16 | 0.04 | -0.01 | 0.00 | 0.72 | 0.73 | 0.75 | -0.02 | 0.02 | -0.02 | 1.131 | 0.325 | 64.17 | 2.6 |
| 20.0 | 1.13 | 1.05 | 1.08 | 0.06 | -0.01 | 0.00 | 0.79 | 0.76 | 0.80 | 0.00 | 0.01 | 0.03 | 1.101 | 0.356 | 72.18 | 3.0 |
| 20.5 | 1.11 | 1.11 | 1.12 | 0.04 | -0.01 | -0.02 | 0.82 | 0.74 | 0.78 | 0.02 | -0.04 | 0.03 | 1.113 | 0.350 | 72.73 | 3.0 |
| 21.0 | 1.10 | 1.11 | 1.12 | 0.05 | 0.03 | -0.03 | 0.92 | 0.74 | 0.89 | 0.03 | 0.03 | 0.00 | 1.120 | 0.379 | 80.56 | 3.4 |
| 21.5 | 0.98 | 1.11 | 1.04 | 0.04 | 0.00 | -0.01 | 0.77 | 0.76 | 0.76 | 0.04 | -0.02 | -0.01 | 1.082 | 0.354 | 77.11 | 3.0 |
| 22.0 | 1.11 | 1.19 | 1.15 | -0.01 | -0.02 | 0.00 | 0.77 | 0.78 | 0.77 | 0.03 | -0.02 | -0.01 | 1.125 | 0.344 | 76.62 | 2.9 |
| 22.5 | 1.11 | 1.22 | 1.13 | -0.01 | 0.01 | 0.00 | 0.90 | 0.92 | 0.89 | 0.04 | 0.00 | -0.06 | 1.144 | 0.395 | 89.97 | 3.7 |
| 23.0 | 1.17 | 1.19 | 1.11 | -0.03 | 0.02 | 0.03 | 0.99 | 0.98 | 1.00 | 0.02 | 0.02 | 0.00 | 1.158 | 0.428 | 99.80 | 4.3 |
| 23.5 | 1.01 | 1.14 | 1.00 | -0.07 | 0.04 | -0.05 | 1.14 | 1.16 | 1.14 | 0.02 | -0.01 | -0.03 | 1.142 | 0.503 | 119.70 | 5.7 |
| 24.0 | 0.77 | 0.86 | 0.83 | 0.02 | 0.01 | 0.02 | 1.26 | 1.35 | 1.16 | -0.04 | 0.04 | -0.03 | 1.077 | 0.584 | 141.98 | 7.4 |
| 24.5 | 0.66 | 0.61 | 0.67 | -0.02 | -0.01 | 0.01 | 1.08 | 1.18 | 1.09 | 0.00 | -0.01 | -0.02 | 0.984 | 0.568 | 140.99 | 7.6 |
| 25.0 | 0.55 | 0.52 | 0.55 | -0.01 | -0.01 | 0.00 | 0.90 | 1.01 | 0.95 | -0.03 | 0.00 | -0.03 | 0.905 | 0.528 | 133.83 | 7.4 |

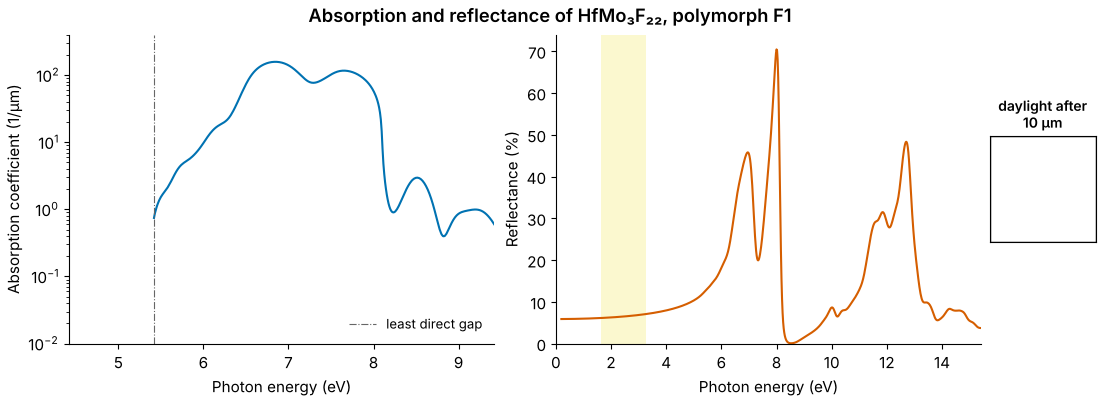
The absorption coefficient of the mean permittivity (left), and the reflectance face on as a mean over polarisations, smoothed by 0.05 eV (middle), moved up by 1.33 eV to HSE06's gap. Yellow marks the visible range. The square is the colour of daylight after 10 µm of the crystal, with no loss to reflection.

Daylight that has passed 10 µm of the crystal has the CIELAB coordinates L* 100, a* 0, b* 0, which is colourless. With no shift it has L* 100, a* 0, b* 0, which is colourless. Daylight and the eye are the CIE's standards, D65 and the observer of 1931.

These are the most prominent peaks of the mean ε₂ between bands below 15 eV, after smoothing by 0.1 eV. The shares are those of the transitions within 0.25 eV of each, by the shells on which they start and end.

| Energy (eV) | ε₂ | Largest shares |
| --- | --- | --- |
| 6.68 | 10.05 | F p → Mo d 69% and F p → F p 27% |
| 7.50 | 3.20 | F p → Mo d 66% and F p → F p 27% |
| 10.08 | 0.85 | F p → Hf d 65%, F p → F p 16% and F p → Mo d 11% |
| 11.58 | 6.14 | F p → Mo d 53%, F p → F p 24% and F p → Hf d 13% |
| 14.18 | 1.08 | F p → Hf d 43%, F p → F p 20% and F p → Hf s 13% |


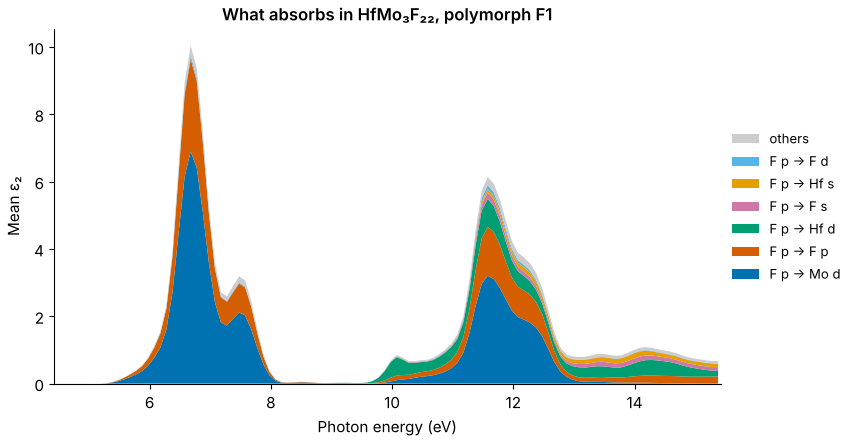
The mean ε₂, moved up by 1.33 eV to HSE06's gap, smoothed by 0.1 eV and split by the shells on which its transitions start and end. The shares are those at the coarser mesh's points, by the states' weights in the atoms' spheres.

#### Energy loss and films

A fast electron loses energy in proportion to −Im(1/ε), which peaks at a plasmon, where ε₁ passes through zero. A peak at which ε₁ stays far from zero comes from transitions between bands, and the main plasmon can lie above the range shown. Local fields, which are left out, move such peaks, and transitions above 30 eV count here only by their static part.

A free-standing film of thickness d passes the share |(1 − r²) e^(iδ) / (1 − r² e^(2iδ))|² of the light, with r = (√ε − 1)/(√ε + 1) and δ = 2π √ε d/λ. The table gives it in %, for the mean permittivity.

| Wavelength (nm) | 50 nm | 200 nm | 1000 nm |
| --- | --- | --- | --- |
| 193 | 5.3 | 0.0 | 0.0 |
| 248 | 83.3 | 91.6 | 74.4 |
| 355 | 74.7 | 99.5 | 89.7 |
| 405 | 76.9 | 82.2 | 76.3 |
| 486 | 80.9 | 79.1 | 99.0 |
| 589 | 85.2 | 95.4 | 82.6 |
| 656 | 87.4 | 99.9 | 98.5 |
| 1064 | 94.4 | 81.0 | 97.5 |
| 1550 | 97.2 | 79.8 | 96.4 |
| 2500 | 98.9 | 87.4 | 84.4 |

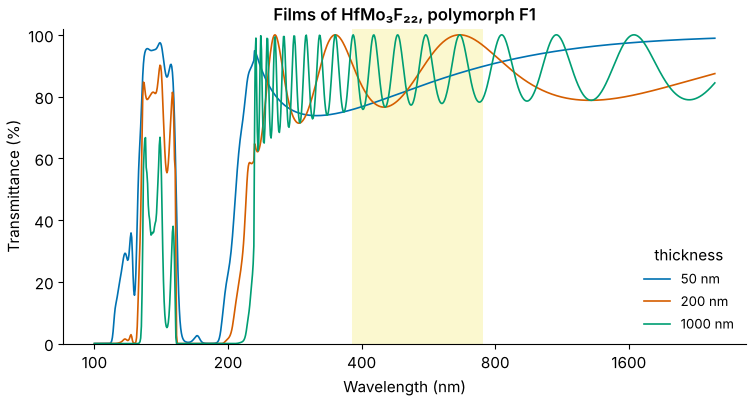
The transmittance of free-standing films of fine grains, with their interference fringes, moved up by 1.33 eV to HSE06's gap. Yellow marks the visible range.

#### Refractive index

Under the gap the principal indices are the roots of the tensor's eigenvalues, and the birefringence is the greatest less the least. The lattice's part, which lowers the index in the infrared, is left out.

| Wavelength (nm) | Least | Middle | Greatest | Mean | Birefringence |
| --- | --- | --- | --- | --- | --- |
| 248 | 1.941 | 1.946 | 1.951 | 1.946 | 0.010 |
| 355 | 1.734 | 1.739 | 1.746 | 1.740 | 0.012 |
| 405 | 1.706 | 1.711 | 1.718 | 1.712 | 0.012 |
| 486 | 1.681 | 1.686 | 1.693 | 1.687 | 0.012 |
| 589 | 1.665 | 1.670 | 1.677 | 1.671 | 0.012 |
| 656 | 1.659 | 1.664 | 1.670 | 1.664 | 0.012 |
| 1064 | 1.643 | 1.648 | 1.655 | 1.649 | 0.012 |
| 1550 | 1.638 | 1.643 | 1.650 | 1.644 | 0.012 |
| 2500 | 1.636 | 1.641 | 1.647 | 1.641 | 0.012 |
| 5000 | 1.635 | 1.640 | 1.646 | 1.640 | 0.012 |

The Abbe number is (n₅₈₉ − 1)/(n₄₈₆ − n₆₅₆) = 0.6706/0.02274 = 29. Infrared phonons and excitons, which are missing, would both lower it.

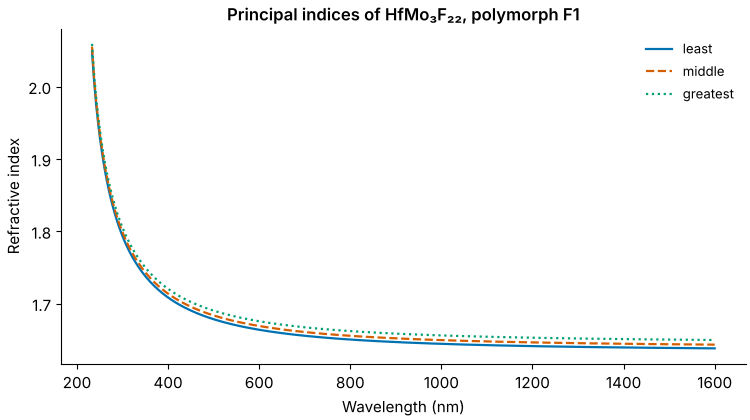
The three principal refractive indices where the crystal doesn't absorb by direct transitions, moved up by 1.33 eV to HSE06's gap. The lattice's part is left out.

Up to 4.06 eV the mean permittivity fits Sellmeier's form n² = 1.6555 + 1.0333 λ²/(λ² − 0.03111), with λ in µm, and misses by 2.2e-04 as a root mean square. From it come the group index, n − λ dn/dλ, and the dispersion of the group velocity, λ³/(2πc²) d²n/dλ². The lattice's part, which turns the dispersion negative in the infrared, is left out.

| Wavelength (nm) | Index | Group index | Dispersion (fs²/mm) |
| --- | --- | --- | --- |
| 355 | 1.740 | 1.999 | 676 |
| 405 | 1.712 | 1.886 | 480 |
| 486 | 1.687 | 1.794 | 326 |
| 589 | 1.671 | 1.737 | 234 |
| 656 | 1.664 | 1.716 | 199 |
| 1064 | 1.649 | 1.667 | 106 |
| 1550 | 1.644 | 1.652 | 70 |
| 2500 | 1.641 | 1.645 | 42 |

#### Error bars

Each value was found again from the coarser mesh's spectrum, and with the gap raised by its own error bar. Its error bar is the root of the sum of the two changes' squares. That covers the sampling of the Brillouin zone alone. The last column has each value with r²SCAN+rVV10's own gap, and so shows how much it hangs on the functional. Neither covers excitons, local fields or the lattice's motion.

|  | Finer mesh | Coarser mesh | Gap raised by its error bar | ± | With no shift |
| --- | --- | --- | --- | --- | --- |
| Mean electronic permittivity after the shift | 2.689 | 2.689 | 2.687 | 0.002 | 2.962 |
| Least principal permittivity | 2.670 | 2.670 | 2.669 | 0.002 | 2.942 |
| Greatest principal permittivity | 2.708 | 2.708 | 2.707 | 0.002 | 2.984 |
| Mean index at 589 nm | 1.6706 | 1.6706 | 1.6700 | 0.0006 | 1.7779 |
| Birefringence at 589 nm without local fields | 0.0118 | 0.0118 | 0.0118 | 0.0000 | 0.0127 |
| Abbe number | 29.5 | 29.5 | 29.6 | 0.1 | 17.3 |
| Energy at which absorption first reaches 1 per µm (eV) | 5.442 | 5.444 | 5.451 | 0.009 | 4.150 |
| Absorption 0.5 eV above the least direct gap (1/µm) | 7.09 | 7.14 | 7.11 | 0.05 | 5.45 |
| Absorption 1 eV above the least direct gap (1/µm) | 44.26 | 43.89 | 44.39 | 0.39 | 34.95 |
| Reflectance at 589 nm (%) | 6.31 | 6.31 | 6.30 | 0.01 | 7.84 |

The error bar of HSE06's gaps is the 0.0091 eV between its two meshes, and covers the mesh alone.

#### Limits

The shift rests on HSE06. Another hybrid can give another gap, which the error bars don't cover.

Local fields differ between the axes, so they can change the birefringence by far more than its error bar here. A self-consistent response to a field includes them, and this spectrum doesn't.

Gaussians at a few k-points give the absorption just above the edge as separate bumps, and what they spill under the least direct gap is cut from ε₂ but kept in ε₁. So the onset and any thin film's efficiency are rough.



Further known sources of error: the limited number of empty bands.

## Carrier masses of HfMo3F22 (F1)

The bands are VASP's, in r²SCAN, with a Hubbard U where the polymorph has one.

The values are those of state F1-1, which stands for the polymorph.

### The bands

The cell, in Å, is the one relaxed in r²SCAN+rVV10, with 52 atoms. Tensors below are in its Cartesian frame, directions in square brackets are the nearest short multiples of its vectors, within 8°, and k-points are fractions of its reciprocal vectors.

```
    4.9979    -0.0100     0.0021
   -1.4880     9.5240     0.0012
   -1.6858    -0.3175    14.9179
```

The density was found in r²SCAN without spin–orbit coupling, in VASP, with plane waves to 500 eV on a 5×3×2 mesh. rVV10, which serves the forces, is left out.

VASP printed these iterations, with the energy, its change and the residuals:

```
       N       E                     dE             d eps       ncg     rms          rms(c)
DAV:   1    -0.545971420377E+03   -0.54597E+03   -0.93332E+00 10492   0.154E+01    0.488E+01
DAV:   2    -0.545703136481E+03    0.26828E+00   -0.85976E-01 12200   0.695E+00    0.343E+01
DAV:   3    -0.546179330069E+03   -0.47619E+00   -0.12390E+00 12065   0.757E+00    0.655E+00
DAV:   4    -0.545656678677E+03    0.52265E+00   -0.65405E-01 11688   0.603E+00    0.232E+00
DAV:   5    -0.545674769283E+03   -0.18091E-01   -0.95885E-02 12201   0.127E+00    0.100E+00
DAV:   6    -0.545676142756E+03   -0.13735E-02   -0.26318E-03 11224   0.266E-01    0.850E-01
DAV:   7    -0.545675731080E+03    0.41168E-03   -0.15987E-03 11137   0.207E-01    0.547E-01
DAV:   8    -0.545675369746E+03    0.36133E-03   -0.68234E-05  5144   0.588E-02    0.197E-01
DAV:   9    -0.545675359066E+03    0.10680E-04   -0.46429E-05  4664   0.384E-02    0.113E-01
DAV:  10    -0.545675351135E+03    0.79309E-05   -0.40495E-05  4576   0.346E-02
   1 F= -.54567535E+03 E0= -.54567535E+03  d E =-.573660E-71
```

Transport needs the bands' slopes within a few kT of each edge, which a uniform mesh smooths over where a valley is narrow. So the levels were found on an 8×4×4 mesh. No band bends sharply enough near an edge to need a finer spacing there. The mesh has 68 distinct k-points. 51 valence and 18 conduction bands come within 1.2 eV of the edges, and BoltzTraP2 fitted each by a Fourier series that reaches 110 Å in real space. The density, the levels and the fit took 5705 s on 16 CPUs (Intel Xeon @ 2.80GHz).

These are the levels in eV that VASP returned at those k-points, beginning with the nearest to either edge. V1 is the highest valence level and C1 the lowest conduction level.

| k | V3 | V2 | V1 | C1 | C2 | C3 |
| --- | --- | --- | --- | --- | --- | --- |
| (0.5, 0, 0) | −2.5958 | −2.3973 | −2.3960 | 1.6816 | 1.6996 | 1.7483 |
| (0.5, 0.5, 0.5) | −2.5921 | −2.3989 | −2.3931 | 1.7190 | 1.7302 | 1.7352 |
| (0.5, 0.5, 0.25) | −2.5924 | −2.3988 | −2.3937 | 1.7192 | 1.7253 | 1.7304 |
| (0.375, 0.25, 0.5) | −2.5939 | −2.3973 | −2.3939 | 1.7057 | 1.7206 | 1.7442 |
| (0.5, 0.25, 0.5) | −2.5935 | −2.3979 | −2.3939 | 1.7016 | 1.7113 | 1.7358 |
| (0.375, 0.25, −0.25) | −2.5932 | −2.3976 | −2.3940 | 1.7075 | 1.7188 | 1.7394 |
| (0.375, 0.25, 0.25) | −2.5927 | −2.3977 | −2.3942 | 1.7028 | 1.7205 | 1.7473 |
| (0.5, 0.25, 0.25) | −2.5935 | −2.3983 | −2.3942 | 1.6976 | 1.7115 | 1.7445 |
| (0.375, 0.5, 0.5) | −2.5921 | −2.4005 | −2.3943 | 1.7247 | 1.7365 | 1.7469 |
| (0.375, 0.5, −0.25) | −2.5918 | −2.4014 | −2.3943 | 1.7259 | 1.7379 | 1.7431 |
| (0.5, 0.5, 0) | −2.5926 | −2.3988 | −2.3943 | 1.7185 | 1.7226 | 1.7297 |
| (0.375, 0.25, 0) | −2.5923 | −2.3981 | −2.3944 | 1.7043 | 1.7186 | 1.7432 |
| (0.375, 0.5, 0) | −2.5917 | −2.4016 | −2.3945 | 1.7243 | 1.7346 | 1.7419 |
| (0.375, 0.5, 0.25) | −2.5919 | −2.4011 | −2.3946 | 1.7231 | 1.7339 | 1.7436 |
| (0.5, 0.25, −0.25) | −2.5945 | −2.3978 | −2.3948 | 1.6980 | 1.7079 | 1.7375 |
| (0.5, 0, 0.5) | −2.5951 | −2.3972 | −2.3949 | 1.6877 | 1.7037 | 1.7339 |
| (0.5, 0.25, 0) | −2.5944 | −2.3982 | −2.3952 | 1.6947 | 1.7081 | 1.7435 |
| (0.375, 0, 0.5) | −2.5954 | −2.3999 | −2.3955 | 1.7017 | 1.7201 | 1.7410 |
| (0.375, −0.25, −0.25) | −2.5937 | −2.4042 | −2.3955 | 1.7229 | 1.7275 | 1.7502 |
| (0.5, 0, 0.25) | −2.5954 | −2.3974 | −2.3955 | 1.6844 | 1.7015 | 1.7408 |
| (0.375, 0, −0.25) | −2.5951 | −2.4007 | −2.3956 | 1.7031 | 1.7177 | 1.7401 |
| (0.375, −0.25, 0.5) | −2.5939 | −2.4036 | −2.3960 | 1.7221 | 1.7283 | 1.7442 |
| (0.375, 0, 0.25) | −2.5941 | −2.4004 | −2.3962 | 1.6979 | 1.7177 | 1.7491 |
| (0.375, −0.25, 0) | −2.5933 | −2.4047 | −2.3962 | 1.7169 | 1.7248 | 1.7543 |
| (0.375, 0, 0) | −2.5939 | −2.4010 | −2.3963 | 1.6990 | 1.7156 | 1.7490 |
| (0.25, 0.25, 0.25) | −2.6025 | −2.4022 | −2.3967 | 1.7271 | 1.7317 | 1.7607 |
| (0.25, 0.25, 0.5) | −2.6049 | −2.4020 | −2.3968 | 1.7235 | 1.7340 | 1.7621 |
| (0.375, −0.25, 0.25) | −2.5935 | −2.4042 | −2.3968 | 1.7162 | 1.7251 | 1.7494 |
| (0.25, 0.25, 0) | −2.6014 | −2.4019 | −2.3973 | 1.7252 | 1.7366 | 1.7587 |
| (0.25, 0.25, −0.25) | −2.6027 | −2.4015 | −2.3973 | 1.7228 | 1.7372 | 1.7603 |
| (0.25, 0.5, 0.25) | −2.6030 | −2.4058 | −2.3984 | 1.7364 | 1.7502 | 1.7544 |
| (0.25, 0, 0) | −2.6053 | −2.4062 | −2.3985 | 1.7237 | 1.7383 | 1.7599 |
| (0.25, 0, 0.25) | −2.6053 | −2.4065 | −2.3985 | 1.7239 | 1.7356 | 1.7625 |
| (0.25, 0, 0.5) | −2.6066 | −2.4056 | −2.3987 | 1.7198 | 1.7396 | 1.7625 |
| (0.25, 0.5, 0.5) | −2.6042 | −2.4050 | −2.3987 | 1.7374 | 1.7453 | 1.7554 |
| (0.25, 0, −0.25) | −2.6061 | −2.4052 | −2.3988 | 1.7198 | 1.7421 | 1.7599 |
| (0.25, 0.5, 0) | −2.6015 | −2.4055 | −2.3988 | 1.7364 | 1.7492 | 1.7566 |
| (0.25, 0.5, −0.25) | −2.6024 | −2.4048 | −2.3990 | 1.7377 | 1.7441 | 1.7573 |
| (0.25, −0.25, 0) | −2.6049 | −2.4100 | −2.3997 | 1.7352 | 1.7499 | 1.7569 |
| (0.25, −0.25, 0.25) | −2.6057 | −2.4103 | −2.3998 | 1.7350 | 1.7482 | 1.7594 |
| (0.25, −0.25, −0.25) | −2.6053 | −2.4088 | −2.4002 | 1.7312 | 1.7544 | 1.7577 |
| (0.125, 0, 0.25) | −2.6278 | −2.4091 | −2.4003 | 1.7095 | 1.7379 | 1.7561 |
| (0.25, −0.25, 0.5) | −2.6064 | −2.4092 | −2.4004 | 1.7309 | 1.7524 | 1.7607 |
| (0, 0, 0.5) | −2.6537 | −2.4094 | −2.4008 | 1.7044 | 1.7299 | 1.7459 |
| (0.125, 0, 0.5) | −2.6263 | −2.4088 | −2.4008 | 1.7112 | 1.7367 | 1.7546 |
| (0.125, 0.25, 0.5) | −2.6258 | −2.4066 | −2.4011 | 1.7189 | 1.7387 | 1.7587 |
| (0, 0, 0.25) | −2.6538 | −2.4083 | −2.4013 | 1.6972 | 1.7317 | 1.7514 |
| (0.125, 0, 0) | −2.6273 | −2.4078 | −2.4013 | 1.7029 | 1.7396 | 1.7597 |
| (0.125, 0.25, 0.25) | −2.6268 | −2.4063 | −2.4015 | 1.7163 | 1.7427 | 1.7586 |
| (0.125, 0.25, −0.25) | −2.6243 | −2.4056 | −2.4016 | 1.7113 | 1.7416 | 1.7591 |
| (0.125, 0, −0.25) | −2.6259 | −2.4075 | −2.4017 | 1.7039 | 1.7396 | 1.7598 |
| (0.125, 0.25, 0) | −2.6249 | −2.4053 | −2.4023 | 1.7102 | 1.7433 | 1.7585 |
| (0, 0, 0) | −2.6541 | −2.4071 | −2.4025 | 1.6923 | 1.7315 | 1.7515 |
| (0.125, −0.25, 0.25) | −2.6284 | −2.4119 | −2.4026 | 1.7209 | 1.7438 | 1.7522 |
| (0, 0.25, 0.5) | −2.6516 | −2.4097 | −2.4033 | 1.7150 | 1.7366 | 1.7467 |
| (0, 0.25, −0.25) | −2.6519 | −2.4093 | −2.4033 | 1.7071 | 1.7363 | 1.7502 |
| (0.125, −0.25, 0.5) | −2.6276 | −2.4113 | −2.4034 | 1.7220 | 1.7451 | 1.7514 |
| (0.125, −0.25, 0) | −2.6268 | −2.4106 | −2.4037 | 1.7141 | 1.7442 | 1.7511 |
| (0.125, 0.5, 0.5) | −2.6278 | −2.4085 | −2.4041 | 1.7379 | 1.7428 | 1.7512 |
| (0.125, −0.25, −0.25) | −2.6261 | −2.4098 | −2.4042 | 1.7149 | 1.7451 | 1.7507 |
| (0.125, 0.5, 0.25) | −2.6272 | −2.4086 | −2.4043 | 1.7343 | 1.7444 | 1.7529 |
| (0, 0.25, 0.25) | −2.6521 | −2.4084 | −2.4044 | 1.7075 | 1.7386 | 1.7478 |
| (0, 0.25, 0) | −2.6526 | −2.4081 | −2.4048 | 1.7023 | 1.7369 | 1.7488 |
| (0.125, 0.5, −0.25) | −2.6254 | −2.4076 | −2.4049 | 1.7290 | 1.7419 | 1.7515 |
| (0.125, 0.5, 0) | −2.6249 | −2.4076 | −2.4050 | 1.7273 | 1.7435 | 1.7512 |
| (0, 0.5, 0.5) | −2.6480 | −2.4091 | −2.4061 | 1.7338 | 1.7403 | 1.7494 |
| (0, 0.5, 0.25) | −2.6487 | −2.4091 | −2.4068 | 1.7234 | 1.7399 | 1.7480 |
| (0, 0.5, 0) | −2.6497 | −2.4084 | −2.4072 | 1.7175 | 1.7399 | 1.7472 |

BoltzTraP2 returned −2.3931 eV for the valence band's top and 1.6816 eV for the conduction band's bottom. Their difference is a gap of 4.075 eV, against 4.095 eV in the run that relaxed the cell, which had rVV10 and other settings. A semilocal gap is too narrow, and a hybrid functional widens it by mixing in exact exchange. In separate runs in our DFT code, the dielectric-dependent hybrid of r²SCAN made this state's gap 4.082 eV wider than r²SCAN did, so for transport the two sides were moved that much further apart. That matters only for carriers that heat excites across it, and leaves the masses as they are.

A series can swing between its points, so 40 further k-points beside the edges were calculated and kept out of the fit:

| k | V1 calculated | V1 fitted | C1 calculated | C1 fitted |
| --- | --- | --- | --- | --- |
| (0.009, −0.007, 0.011) | −2.4025 | −2.4025 | 1.6924 | 1.6924 |
| (0.006, 0.039, −0.028) | −2.4025 | −2.4025 | 1.6926 | 1.6925 |
| (−0.024, 0.024, 0.071) | −2.4026 | −2.4025 | 1.6931 | 1.6929 |
| (−0.044, 0.102, −0.057) | −2.4026 | −2.4026 | 1.6964 | 1.6960 |
| (0.384, 0.243, 0.011) | −2.3944 | −2.3944 | 1.7020 | 1.7019 |
| (0.381, 0.289, −0.028) | −2.3942 | −2.3942 | 1.7066 | 1.7066 |
| (0.351, 0.274, 0.071) | −2.3944 | −2.3945 | 1.7100 | 1.7102 |
| (0.331, 0.352, −0.057) | −2.3949 | −2.3948 | 1.7224 | 1.7209 |
| (0.384, 0.243, 0.261) | −2.3941 | −2.3942 | 1.7010 | 1.7008 |
| (0.381, 0.289, 0.222) | −2.3941 | −2.3940 | 1.7048 | 1.7048 |
| (0.351, 0.274, 0.321) | −2.3940 | −2.3942 | 1.7092 | 1.7095 |
| (0.331, 0.352, 0.193) | −2.3945 | −2.3947 | 1.7193 | 1.7191 |
| (0.384, 0.243, −0.489) | −2.3939 | −2.3938 | 1.7042 | 1.7041 |
| (0.381, 0.289, 0.472) | −2.3938 | −2.3937 | 1.7075 | 1.7074 |
| (0.351, 0.274, −0.429) | −2.3940 | −2.3941 | 1.7121 | 1.7120 |
| (0.331, 0.352, 0.443) | −2.3945 | −2.3946 | 1.7196 | 1.7197 |
| (0.384, 0.243, −0.239) | −2.3940 | −2.3940 | 1.7054 | 1.7055 |
| (0.381, 0.289, −0.278) | −2.3939 | −2.3938 | 1.7096 | 1.7095 |
| (0.351, 0.274, −0.179) | −2.3943 | −2.3943 | 1.7134 | 1.7128 |
| (0.331, 0.352, −0.307) | −2.3946 | −2.3947 | 1.7228 | 1.7217 |
| (−0.491, −0.007, 0.011) | −2.3961 | −2.3960 | 1.6817 | 1.6817 |
| (−0.494, 0.039, −0.028) | −2.3962 | −2.3960 | 1.6820 | 1.6820 |
| (0.476, 0.024, 0.071) | −2.3962 | −2.3959 | 1.6822 | 1.6821 |
| (0.456, 0.102, −0.057) | −2.3958 | −2.3956 | 1.6854 | 1.6851 |
| (−0.491, −0.007, 0.261) | −2.3953 | −2.3954 | 1.6849 | 1.6850 |
| (−0.494, 0.039, 0.222) | −2.3953 | −2.3955 | 1.6845 | 1.6844 |
| (0.476, 0.024, 0.321) | −2.3953 | −2.3953 | 1.6858 | 1.6855 |
| (0.456, 0.102, 0.193) | −2.3955 | −2.3953 | 1.6857 | 1.6848 |
| (−0.491, −0.007, −0.489) | −2.3949 | −2.3949 | 1.6878 | 1.6877 |
| (−0.494, 0.039, 0.472) | −2.3949 | −2.3949 | 1.6882 | 1.6882 |
| (0.476, 0.024, −0.429) | −2.3947 | −2.3949 | 1.6883 | 1.6881 |
| (0.456, 0.102, 0.443) | −2.3947 | −2.3946 | 1.6899 | 1.6892 |
| (−0.491, 0.243, 0.011) | −2.3952 | −2.3953 | 1.6947 | 1.6946 |
| (−0.494, 0.289, −0.028) | −2.3951 | −2.3951 | 1.6993 | 1.7000 |
| (0.476, 0.274, 0.071) | −2.3949 | −2.3947 | 1.6963 | 1.6965 |
| (0.456, 0.352, −0.057) | −2.3945 | −2.3943 | 1.7055 | 1.7067 |
| (−0.491, 0.493, −0.489) | −2.3932 | −2.3931 | 1.7191 | 1.7190 |
| (−0.494, −0.461, 0.472) | −2.3932 | −2.3931 | 1.7185 | 1.7183 |
| (0.476, −0.476, −0.429) | −2.3932 | −2.3932 | 1.7197 | 1.7196 |
| (0.456, −0.398, 0.443) | −2.3938 | −2.3938 | 1.7195 | 1.7184 |

Over all the bands, weighted by how near each level is to its edge, the root mean square miss is 1.0 meV. The series doesn't overshoot the calculated edges.

### Valleys and band edges

A valley is a minimum of a band's distance from the gap. Minima with a barrier of under 15 meV between them count as one valley, which is placed at a point of symmetry if it holds one, and its depth is that of its lowest point. These lie within 0.3 eV of their edge. Copies are those that symmetry makes, less any that are joined in that way, and more copies or bands hold more carriers at the same energy.

| Carriers | k | Depth (eV) | Copies | Bands |
| --- | --- | --- | --- | --- |
| holes | (0.5, 0.5, 0.5) | 0.000 | 1 | 1 |
| holes | (0.5, 0, 0.5) | 0.004 | 1 | 1 |
| holes | (0.5, 0.5, 0.5) | 0.198 | 1 | 2 |
| holes | (0, 0.5, 0.5) | 0.273 | 1 | 1 |
| holes | (0, 0, 0) | 0.281 | 1 | 1 |
| electrons | (0.5, 0, 0) | 0.000 | 1 | 1 |
| electrons | (0, 0, 0) | 0.011 | 1 | 1 |
| electrons | (0.5, 0, 0) | 0.018 | 1 | 1 |
| electrons | (0.5, 0.5, 0) | 0.048 | 1 | 2 |
| electrons | (0.5, 0.5, 0.5) | 0.070 | 1 | 2 |
| electrons | (0, 0.5, 0.5) | 0.074 | 1 | 2 |
| electrons | (0.5, 0.5, 0.5) | 0.095 | 1 | 2 |
| electrons | (0.5, 0.5, 0) | 0.115 | 1 | 1 |
| electrons | (0.5, 0.5, 0.5) | 0.123 | 1 | 1 |
| electrons | (0.5, 0.5, 0) | 0.148 | 1 | 2 |

The highest valence band is 0.01 eV wide among the calculated points, and the lowest conduction band 0.06 eV.

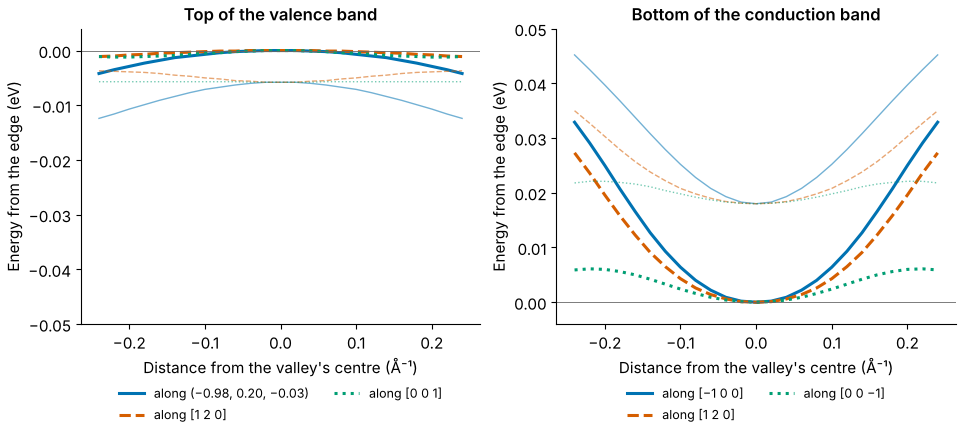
The interpolated bands of HfMo3F22 (F1) near each edge, in r²SCAN, along the three principal axes of that side's conductivity. Thick lines are the band at the edge, and thin ones any of the next three that come into view. The two panels have their own scales.

The band at the holes' edge, in eV from that edge, through k = (0.5, 0.5, 0.5):

| Distance (Å⁻¹) | Along (−0.98, 0.20, −0.03) | Along [1 2 0] | Along [0 0 1] |
| --- | --- | --- | --- |
| −0.24 | −0.0042 | −0.0011 | −0.0011 |
| −0.22 | −0.0035 | −0.0010 | −0.0012 |
| −0.20 | −0.0029 | −0.0008 | −0.0012 |
| −0.18 | −0.0023 | −0.0007 | −0.0011 |
| −0.16 | −0.0018 | −0.0005 | −0.0010 |
| −0.14 | −0.0013 | −0.0004 | −0.0009 |
| −0.12 | −0.0010 | −0.0003 | −0.0007 |
| −0.10 | −0.0007 | −0.0002 | −0.0005 |
| −0.08 | −0.0004 | −0.0001 | −0.0004 |
| −0.06 | −0.0002 | −0.0001 | −0.0002 |
| −0.04 | −0.0001 | 0.0000 | −0.0001 |
| −0.02 | 0.0000 | 0.0000 | 0.0000 |
| 0.00 | 0.0000 | 0.0000 | 0.0000 |
| 0.02 | 0.0000 | 0.0000 | 0.0000 |
| 0.04 | −0.0001 | 0.0000 | −0.0001 |
| 0.06 | −0.0002 | −0.0001 | −0.0002 |
| 0.08 | −0.0004 | −0.0001 | −0.0004 |
| 0.10 | −0.0007 | −0.0002 | −0.0005 |
| 0.12 | −0.0010 | −0.0003 | −0.0007 |
| 0.14 | −0.0013 | −0.0004 | −0.0009 |
| 0.16 | −0.0018 | −0.0005 | −0.0010 |
| 0.18 | −0.0023 | −0.0007 | −0.0011 |
| 0.20 | −0.0029 | −0.0008 | −0.0012 |
| 0.22 | −0.0035 | −0.0010 | −0.0012 |
| 0.24 | −0.0042 | −0.0011 | −0.0011 |

Its rise is its mean move away from the gap at ±0.04 Å⁻¹, and a parabola has m/mₑ = 3.81 eV Å² × k² over that rise. These masses are the fitted series' at this one point, and the next section's average over all the warm carriers.

| Along | Rise (meV) | Mass (mₑ) |
| --- | --- | --- |
| (−0.98, 0.20, −0.03) | 0.10 | flat |
| [1 2 0] | 0.00 | flat |
| [0 0 1] | 0.10 | flat |

The band at the electrons' edge, in eV from that edge, through k = (0.5, 0, 0):

| Distance (Å⁻¹) | Along [−1 0 0] | Along [1 2 0] | Along [0 0 −1] |
| --- | --- | --- | --- |
| −0.24 | 0.0329 | 0.0273 | 0.0059 |
| −0.22 | 0.0291 | 0.0236 | 0.0061 |
| −0.20 | 0.0250 | 0.0196 | 0.0060 |
| −0.18 | 0.0207 | 0.0158 | 0.0056 |
| −0.16 | 0.0166 | 0.0123 | 0.0050 |
| −0.14 | 0.0127 | 0.0091 | 0.0042 |
| −0.12 | 0.0093 | 0.0065 | 0.0033 |
| −0.10 | 0.0064 | 0.0043 | 0.0024 |
| −0.08 | 0.0040 | 0.0026 | 0.0016 |
| −0.06 | 0.0022 | 0.0014 | 0.0009 |
| −0.04 | 0.0009 | 0.0006 | 0.0004 |
| −0.02 | 0.0002 | 0.0001 | 0.0001 |
| 0.00 | 0.0000 | 0.0000 | 0.0000 |
| 0.02 | 0.0002 | 0.0001 | 0.0001 |
| 0.04 | 0.0009 | 0.0006 | 0.0004 |
| 0.06 | 0.0022 | 0.0014 | 0.0009 |
| 0.08 | 0.0040 | 0.0026 | 0.0016 |
| 0.10 | 0.0064 | 0.0043 | 0.0024 |
| 0.12 | 0.0093 | 0.0065 | 0.0033 |
| 0.14 | 0.0127 | 0.0091 | 0.0042 |
| 0.16 | 0.0166 | 0.0123 | 0.0050 |
| 0.18 | 0.0207 | 0.0158 | 0.0056 |
| 0.20 | 0.0250 | 0.0196 | 0.0060 |
| 0.22 | 0.0291 | 0.0236 | 0.0061 |
| 0.24 | 0.0329 | 0.0273 | 0.0059 |

Its rises and masses are found in the same way. A rise that is smaller than the fit's miss gives only a rough mass.

| Along | Rise (meV) | Mass (mₑ) |
| --- | --- | --- |
| [−1 0 0] | 0.90 | 6.8 |
| [1 2 0] | 0.60 | 10 |
| [0 0 −1] | 0.40 | 15 |

### Effective masses

The mass that counts for conduction averages over every valley and band that the carriers occupy. With one time τ between collisions, σ = ne²τ/m, so the calculated σ/τ and n give the tensor 1/m without any knowledge of τ.

For holes at 300 K, BoltzTraP2 returned these densities and conductivities, with σ/τ in 10¹⁶ S/(m s):

| Fermi level into the band (eV) | Holes per cm³ | xx | xy | xz | yy | yz | zz |
| --- | --- | --- | --- | --- | --- | --- | --- |
| −0.330 | 1.17×10¹⁶ | 0.0001 | 0.0000 | 0.0000 | 0.0000 | 0.0000 | 0.0000 |
| −0.310 | 2.55×10¹⁶ | 0.0002 | 0.0000 | 0.0000 | 0.0001 | 0.0000 | 0.0000 |
| −0.290 | 5.52×10¹⁶ | 0.0004 | 0.0000 | 0.0000 | 0.0002 | 0.0000 | 0.0000 |
| −0.270 | 1.20×10¹⁷ | 0.0008 | −0.0001 | 0.0000 | 0.0004 | 0.0000 | 0.0001 |
| −0.250 | 2.59×10¹⁷ | 0.0017 | −0.0002 | 0.0000 | 0.0009 | 0.0000 | 0.0001 |
| −0.230 | 5.62×10¹⁷ | 0.0037 | −0.0004 | 0.0001 | 0.0018 | 0.0000 | 0.0003 |
| −0.210 | 1.22×10¹⁸ | 0.0080 | −0.0009 | 0.0002 | 0.0040 | 0.0000 | 0.0007 |
| −0.190 | 2.64×10¹⁸ | 0.0172 | −0.0019 | 0.0004 | 0.0087 | −0.0001 | 0.0014 |
| −0.170 | 5.72×10¹⁸ | 0.0373 | −0.0041 | 0.0009 | 0.0187 | −0.0001 | 0.0031 |
| −0.150 | 1.24×10¹⁹ | 0.0807 | −0.0088 | 0.0019 | 0.0405 | −0.0003 | 0.0067 |
| −0.130 | 2.68×10¹⁹ | 0.1741 | −0.0189 | 0.0041 | 0.0874 | −0.0005 | 0.0145 |
| −0.110 | 5.77×10¹⁹ | 0.3732 | −0.0406 | 0.0088 | 0.1875 | −0.0012 | 0.0311 |

Between those rows, the 1.0×10¹⁷ holes per cm³ of a net doping of 10¹⁷ have this σ/τ, in the same unit:

```
    0.000653    -0.000071     0.000015
   -0.000071     0.000328    -0.000002
    0.000015    -0.000002     0.000054
```

Dividing by ne²/mₑ = 0.2818, also in that unit, gives 1/m in 1/mₑ:

```
    0.00232    -0.00025     0.00005
   -0.00025     0.00116    -0.00001
    0.00005    -0.00001     0.00019
```

Its principal masses are over 30 along (0.98, −0.20, 0.03), over 30 along [1 2 0] and over 30 along [0 0 1]. The conductivity mass of grains side by side is their harmonic mean, 817 mₑ, which says only that the band is flat and its carriers are localised. The Fermi level lies 0.275 eV from the edge, inside the gap, where one parabolic band of free electrons would hold 6.11×10¹⁴ per cm³. The density-of-states mass is therefore (1.00×10¹⁷/6.11×10¹⁴)^(2/3) = 29.9 mₑ.

With four different tenths of the k-points left out of the fit, though never the two at the edges, the conductivity mass is 820.6, 817.8, 821.8 and 820.1. Its largest change, 5.2 mₑ, is taken as the error from the sampling.

For electrons at 300 K, BoltzTraP2 returned these densities and conductivities, with σ/τ in 10¹⁶ S/(m s):

| Fermi level into the band (eV) | Electrons per cm³ | xx | xy | xz | yy | yz | zz |
| --- | --- | --- | --- | --- | --- | --- | --- |
| −0.310 | 1.18×10¹⁶ | 0.0012 | 0.0000 | 0.0000 | 0.0008 | 0.0000 | 0.0002 |
| −0.290 | 2.55×10¹⁶ | 0.0027 | 0.0000 | 0.0001 | 0.0018 | 0.0000 | 0.0005 |
| −0.270 | 5.53×10¹⁶ | 0.0059 | 0.0000 | 0.0002 | 0.0039 | −0.0001 | 0.0012 |
| −0.250 | 1.20×10¹⁷ | 0.0127 | 0.0000 | 0.0005 | 0.0086 | −0.0002 | 0.0025 |
| −0.230 | 2.60×10¹⁷ | 0.0276 | 0.0000 | 0.0010 | 0.0185 | −0.0004 | 0.0055 |
| −0.210 | 5.63×10¹⁷ | 0.0598 | 0.0000 | 0.0022 | 0.0402 | −0.0008 | 0.0119 |
| −0.190 | 1.22×10¹⁸ | 0.1295 | −0.0001 | 0.0047 | 0.0871 | −0.0018 | 0.0259 |
| −0.170 | 2.64×10¹⁸ | 0.2806 | −0.0002 | 0.0101 | 0.1887 | −0.0040 | 0.0560 |
| −0.150 | 5.73×10¹⁸ | 0.6076 | −0.0003 | 0.0219 | 0.4087 | −0.0086 | 0.1214 |
| −0.130 | 1.24×10¹⁹ | 1.3145 | −0.0008 | 0.0473 | 0.8838 | −0.0186 | 0.2626 |
| −0.110 | 2.68×10¹⁹ | 2.8369 | −0.0023 | 0.1021 | 1.9065 | −0.0402 | 0.5672 |
| −0.090 | 5.79×10¹⁹ | 6.0921 | −0.0069 | 0.2190 | 4.0893 | −0.0867 | 1.2194 |

Between those rows, the 1.0×10¹⁷ electrons per cm³ of a net doping of 10¹⁷ have this σ/τ, in the same unit:

```
    0.010619    -0.000005     0.000383
   -0.000005     0.007144    -0.000150
    0.000383    -0.000150     0.002121
```

Dividing by ne²/mₑ = 0.2818, also in that unit, gives 1/m in 1/mₑ:

```
    0.03768    -0.00002     0.00136
   -0.00002     0.02535    -0.00053
    0.00136    -0.00053     0.00753
```

Its principal masses are 26 along [1 0 0], over 30 along [1 2 0] and over 30 along [0 0 1]. The conductivity mass of grains side by side is their harmonic mean, 42.5 mₑ, which says only that the band is flat and its carriers are localised. The Fermi level lies 0.255 eV from the edge, inside the gap, where one parabolic band of free electrons would hold 1.32×10¹⁵ per cm³. The density-of-states mass is therefore (1.00×10¹⁷/1.32×10¹⁵)^(2/3) = 17.9 mₑ.

With four different tenths of the k-points left out of the fit, though never the two at the edges, the conductivity mass is 42.90, 43.03, 42.61 and 42.47. Its largest change, 0.52 mₑ, is taken as the error from the sampling. BoltzTraP2's four fits and sums, for both carriers, took 48 s on 4 CPUs (AMD EPYC).

Hotter carriers reach further from the edge, where a band is no longer a parabola and other valleys begin:

| Carriers | T (K) | Lightest | Middle | Heaviest | Conductivity mass | Density-of-states mass |
| --- | --- | --- | --- | --- | --- | --- |
| holes | 300 | over 30 | over 30 | over 30 | over 30 | 29.9 |
| holes | 600 | over 30 | over 30 | over 30 | over 30 | 16.8 |
| holes | 900 | over 30 | over 30 | over 30 | over 30 | 12.2 |
| electrons | 300 | 26.5 | over 30 | over 30 | over 30 | 17.9 |
| electrons | 600 | over 30 | over 30 | over 30 | over 30 | 20.1 |
| electrons | 900 | over 30 | over 30 | over 30 | over 30 | 19.5 |

### The undoped crystal

A band holds carriers as N = 2(m kT/2πħ²)^(3/2) levels at its edge would, with m the density-of-states mass above. Heat then excites nᵢ = √(N_c N_v) exp(−E_g/2kT) of each kind. The gap is 4.075 + 4.082 = 8.157 eV, with the correction from the dielectric-dependent hybrid of r²SCAN, and is kept at its value for atoms at rest. Hybrids differ in how much exact exchange they mix in, and so in the gap. In the calculation of this polymorph's optics, HSE06 widens it by 5.416 − 4.089 = 1.327 eV. That would multiply nᵢ at 300 K by exp((4.082 − 1.327) eV/2kT), which is about 1.4×10²³, and shows how uncertain nᵢ is.

| T (K) | N_c (per cm³) | N_v (per cm³) | E_g/2kT | nᵢ (per cm³) | Fermi level above the valence top (eV) |
| --- | --- | --- | --- | --- | --- |
| 300 | 1.90×10²¹ | 4.11×10²¹ | 157.76 | 8.56×10⁻⁴⁸ | 4.088 |
| 600 | 6.38×10²¹ | 4.89×10²¹ | 78.88 | 3.09×10⁻¹³ | 4.071 |
| 900 | 1.12×10²² | 5.54×10²¹ | 52.59 | 0.114 | 4.051 |

### Limits

A mass's error bar is its largest change when a tenth of the k-points is left out of the fit. That covers the sampling alone, and not the functional or the model. Spin–orbit coupling is left out of F1-1, though heavy elements make up much of a band edge in the run that relaxed the cell, so that side's mass is uncertain. No Boltzmann mobility is given for holes. The holes' conductivity mass is over 3 electron masses, so they would go only about an atomic spacing between collisions, and band transport doesn't describe them. No Boltzmann mobility is given for electrons. The electrons' conductivity mass is over 3 electron masses, so they would go only about an atomic spacing between collisions, and band transport doesn't describe them. Whether the crystal can be doped is a question for its defects.

## Thermoelectric transport in HfMo3F22 (F1)

The bands are VASP's, in r²SCAN, with a Hubbard U where the polymorph has one.

The values are those of state F1-1, which stands for the polymorph. The bands, and any rates of scattering, are those of the calculation of the carriers.

### From the bands alone

The Seebeck coefficient S is the mean entropy that a carrier takes with it, over its charge. It depends on how the time between collisions changes with energy, and not on its size, so with few carriers, all of one kind, the bands nearly settle it. Rigid bands are filled to each doping. Two simple models show how much it hangs on the scattering: one time for all carriers, and a rate in proportion to the density of states, as sound waves give. σ/τ is the conductivity for each second of that one time. A mean S is tr(σS)/tr σ, in which each direction counts by its conductivity, so off-diagonal terms can put it outside the three entries shown. The second model's rate can turn the sign of S, which is that model's doing and no prediction. Where heat excites about as many carriers as the doping gives, electrons and holes cancel in S, which then hangs on the gap and on the ratio of their times.

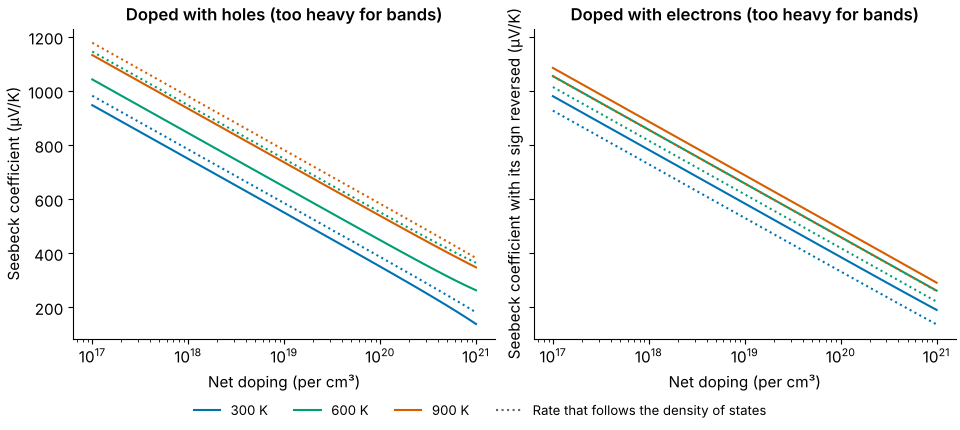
The Seebeck coefficient of HfMo3F22 (F1) from its bands alone, for grains side by side. Solid lines give every carrier the same time between collisions, and dotted ones a rate of scattering in proportion to the density of states. Where the carriers are too heavy for bands, the values are only formal.

With holes, which are too heavy for band transport, so that these are formal values, BoltzTraP2's sums give the following, with S in μV/K:

| T (K) | Net doping per cm³ | Fermi level into the band (eV) | S xx | S yy | S zz | Mean S | Mean S in the second model | σ/τ (S/(m s)) |
| --- | --- | --- | --- | --- | --- | --- | --- | --- |
| 300 | 10¹⁷ | −0.275 | +947 | +949 | +951 | +948 | +983 | 3.45×10¹² |
| 300 | 3×10¹⁷ | −0.246 | +852 | +854 | +856 | +853 | +888 | 1.04×10¹³ |
| 300 | 10¹⁸ | −0.215 | +749 | +751 | +752 | +750 | +784 | 3.45×10¹³ |
| 300 | 3×10¹⁸ | −0.187 | +654 | +656 | +657 | +655 | +690 | 1.03×10¹⁴ |
| 300 | 10¹⁹ | −0.156 | +550 | +552 | +554 | +551 | +586 | 3.45×10¹⁴ |
| 300 | 3×10¹⁹ | −0.127 | +455 | +457 | +459 | +456 | +491 | 1.03×10¹⁵ |
| 300 | 10²⁰ | −0.096 | +350 | +352 | +354 | +351 | +387 | 3.39×10¹⁵ |
| 300 | 3×10²⁰ | −0.066 | +253 | +254 | +256 | +254 | +291 | 9.83×10¹⁵ |
| 300 | 10²¹ | −0.031 | +139 | +139 | +141 | +139 | +182 | 2.87×10¹⁶ |
| 600 | 10¹⁷ | −0.558 | +1079 | +962 | +984 | +1043 | +1146 | 2.27×10¹² |
| 600 | 3×10¹⁷ | −0.501 | +984 | +868 | +890 | +949 | +1051 | 6.82×10¹² |
| 600 | 10¹⁸ | −0.439 | +880 | +764 | +786 | +845 | +948 | 2.27×10¹³ |
| 600 | 3×10¹⁸ | −0.382 | +786 | +669 | +691 | +750 | +853 | 6.82×10¹³ |
| 600 | 10¹⁹ | −0.320 | +682 | +565 | +588 | +647 | +749 | 2.27×10¹⁴ |
| 600 | 3×10¹⁹ | −0.263 | +588 | +471 | +493 | +552 | +655 | 6.80×10¹⁴ |
| 600 | 10²⁰ | −0.200 | +485 | +366 | +389 | +449 | +552 | 2.25×10¹⁵ |
| 600 | 3×10²⁰ | −0.142 | +394 | +270 | +294 | +357 | +460 | 6.64×10¹⁵ |
| 600 | 10²¹ | −0.072 | +304 | +159 | +189 | +264 | +365 | 2.09×10¹⁶ |
| 900 | 10¹⁷ | −0.847 | +1154 | +1029 | +1158 | +1133 | +1179 | 2.80×10¹² |
| 900 | 3×10¹⁷ | −0.762 | +1059 | +934 | +1063 | +1039 | +1084 | 8.41×10¹² |
| 900 | 10¹⁸ | −0.669 | +955 | +830 | +960 | +935 | +980 | 2.80×10¹³ |
| 900 | 3×10¹⁸ | −0.583 | +861 | +736 | +865 | +840 | +886 | 8.42×10¹³ |
| 900 | 10¹⁹ | −0.490 | +757 | +632 | +761 | +737 | +782 | 2.81×10¹⁴ |
| 900 | 3×10¹⁹ | −0.404 | +662 | +538 | +667 | +642 | +687 | 8.42×10¹⁴ |
| 900 | 10²⁰ | −0.310 | +559 | +434 | +565 | +539 | +583 | 2.81×10¹⁵ |
| 900 | 3×10²⁰ | −0.223 | +465 | +341 | +475 | +446 | +488 | 8.47×10¹⁵ |
| 900 | 10²¹ | −0.121 | +364 | +244 | +390 | +348 | +383 | 2.89×10¹⁶ |

With four different tenths of the k-points left out of the fit, the mean S at 300 K and 10¹⁹ holes per cm³ is +551.0, +551.0, +550.9 and +550.9.

With electrons, which are too heavy for band transport, so that these are formal values, BoltzTraP2's sums give the following, with S in μV/K:

| T (K) | Net doping per cm³ | Fermi level into the band (eV) | S xx | S yy | S zz | Mean S | Mean S in the second model | σ/τ (S/(m s)) |
| --- | --- | --- | --- | --- | --- | --- | --- | --- |
| 300 | 10¹⁷ | −0.255 | −984 | −968 | −1015 | −981 | −928 | 6.63×10¹³ |
| 300 | 3×10¹⁷ | −0.226 | −889 | −873 | −920 | −887 | −833 | 1.99×10¹⁴ |
| 300 | 10¹⁸ | −0.195 | −785 | −769 | −817 | −783 | −729 | 6.63×10¹⁴ |
| 300 | 3×10¹⁸ | −0.167 | −691 | −675 | −722 | −688 | −635 | 1.99×10¹⁵ |
| 300 | 10¹⁹ | −0.136 | −587 | −571 | −618 | −584 | −531 | 6.62×10¹⁵ |
| 300 | 3×10¹⁹ | −0.107 | −492 | −476 | −524 | −490 | −436 | 1.98×10¹⁶ |
| 300 | 10²⁰ | −0.076 | −389 | −373 | −421 | −386 | −333 | 6.51×10¹⁶ |
| 300 | 3×10²⁰ | −0.047 | −295 | −278 | −328 | −292 | −239 | 1.88×10¹⁷ |
| 300 | 10²¹ | −0.013 | −193 | −175 | −230 | −191 | −137 | 5.56×10¹⁷ |
| 600 | 10¹⁷ | −0.572 | −1053 | −1047 | −1085 | −1055 | −1015 | 2.52×10¹³ |
| 600 | 3×10¹⁷ | −0.515 | −958 | −953 | −991 | −961 | −920 | 7.57×10¹³ |
| 600 | 10¹⁸ | −0.453 | −854 | −849 | −887 | −857 | −817 | 2.52×10¹⁴ |
| 600 | 3×10¹⁸ | −0.396 | −760 | −754 | −792 | −762 | −722 | 7.57×10¹⁴ |
| 600 | 10¹⁹ | −0.334 | −656 | −650 | −688 | −659 | −618 | 2.52×10¹⁵ |
| 600 | 3×10¹⁹ | −0.277 | −561 | −556 | −594 | −564 | −524 | 7.55×10¹⁵ |
| 600 | 10²⁰ | −0.215 | −457 | −452 | −490 | −460 | −420 | 2.50×10¹⁶ |
| 600 | 3×10²⁰ | −0.157 | −363 | −357 | −395 | −366 | −325 | 7.40×10¹⁶ |
| 600 | 10²¹ | −0.093 | −259 | −254 | −292 | −262 | −221 | 2.34×10¹⁷ |
| 900 | 10¹⁷ | −0.902 | −1082 | −1082 | −1106 | −1086 | −1055 | 1.49×10¹³ |
| 900 | 3×10¹⁷ | −0.816 | −987 | −987 | −1011 | −991 | −960 | 4.46×10¹³ |
| 900 | 10¹⁸ | −0.723 | −884 | −884 | −908 | −887 | −857 | 1.49×10¹⁴ |
| 900 | 3×10¹⁸ | −0.638 | −789 | −789 | −813 | −793 | −762 | 4.46×10¹⁴ |
| 900 | 10¹⁹ | −0.544 | −685 | −685 | −709 | −689 | −658 | 1.49×10¹⁵ |
| 900 | 3×10¹⁹ | −0.459 | −590 | −591 | −614 | −594 | −564 | 4.45×10¹⁵ |
| 900 | 10²⁰ | −0.366 | −487 | −487 | −511 | −490 | −460 | 1.48×10¹⁶ |
| 900 | 3×10²⁰ | −0.280 | −392 | −392 | −416 | −396 | −365 | 4.40×10¹⁶ |
| 900 | 10²¹ | −0.185 | −287 | −288 | −311 | −291 | −261 | 1.42×10¹⁷ |

With four different tenths of the k-points left out of the fit, the mean S at 300 K and 10¹⁹ electrons per cm³ is −583.7, −584.5, −583.7 and −583.4.

### Limits

The error bar on a Seebeck coefficient from the bands alone is its largest change when a tenth of the k-points is left out of the fit. That covers the sampling alone, and not the functional or the model. Spin–orbit coupling is left out of F1-1, though heavy elements make up much of a band edge in the run that relaxed the cell, so that side's mass is uncertain. No power factor is given for holes. The holes' conductivity mass is over 3 electron masses, so they would go only about an atomic spacing between collisions, and band transport doesn't describe them. No power factor is given for electrons. The electrons' conductivity mass is over 3 electron masses, so they would go only about an atomic spacing between collisions, and band transport doesn't describe them. The holes are so heavy that they may hop, and the Seebeck coefficient of a band then doesn't apply. The electrons are so heavy that they may hop, and the Seebeck coefficient of a band then doesn't apply. The bands are taken as rigid, and as they are at 0 K. Whether the crystal can be doped so far, or survives these temperatures, isn't decided here.
